# Simulated properties of EuAs3W3O18, polymorph S2

The nominal charges in EuAs3W3O18 are Eu +3, As +5, W +6 and O -2. A structure search gave the polymorphs and their orderings their names. “The learned potential” is the interatomic potential of that search. Our DFT code, like VASP, is a plane-wave DFT code. r²SCAN+EpsX is a hybrid whose share of exact exchange is set by the crystal's calculated ε∞. These logs supplement a report on the compound, whose other calculations supply the inputs that aren't derived here.

S2, an ordered state, as partly relaxed in r²SCAN+rVV10 with no U, in fractional coordinates:
C2; a 6.438, b 13.356, c 15.284, α 90.0, β 90.0, γ 90.0
Eu 2b 0.500 0.104 0.500
Eu 2a 0.000 0.079 0.000
As 4c 0.726 0.276 0.663
As 4c 0.222 0.265 0.835
As 4c 0.747 0.031 0.783
W 4c 0.244 0.070 0.739
W 4c 0.238 0.351 0.615
W 4c 0.742 0.328 0.889
O 4c 0.045 0.344 0.877
O 4c 0.948 0.082 0.724
O 4c 0.533 0.362 0.648
O 4c 0.447 0.313 0.869
O 4c 0.942 0.330 0.620
O 4c 0.527 0.100 0.776
O 4c 0.295 0.250 0.546
O 4c 0.183 0.144 0.868
O 4c 0.674 0.168 0.616
O 4c 0.302 0.052 0.629
O 4c 0.219 0.456 0.549
O 4c 0.741 0.451 0.787
O 4c 0.774 0.260 0.771
O 4c 0.811 0.023 0.886
O 4c 0.203 0.421 0.734
O 4c 0.237 0.233 0.726
O 4c 0.222 0.227 0.041
O 4c 0.292 0.432 0.044
Eu has 8 O at 2.25–2.53 Å; As has 4 O at 1.63–1.73 Å; W has 5 or 6 O at 1.73–2.26 Å (uncounted ones from 2.31).
By those neighbours, no two Eu share an anion; no two As share an anion; the W polyhedra share corners with one another and form isolated groups. All the bonds between cations and anions together form a three-dimensional network.

A calculation below may use another cell or other axes, or relax the structure again.

## Magnetism of EuAs3W3O18, polymorph S2

These runs look for the magnetic ground state. They fix a Hubbard U, try several fillings of the open shells, and go on to compare spin orders where there are any to compare.

Starting structure, polymorph S2, from a relaxation in r²SCAN+rVV10 that didn't meet its tolerances
atoms  volume (Å³ an atom)
50     13.142

Our DFT code, linear response in r²SCAN+U, polymorph S2, in a first state, with U in = Eu 4.0 eV, cell repeated 1×1×1
Crystal: 50 atoms, lattice volume = 657.096 Å³
Eu (atom 42 and its equivalents): n₀ = 6.0614, χ₀ = -0.0462 eV⁻¹, χ = -0.0410 eV⁻¹, U = 2.720 eV
Eu (atom 43 and its equivalents): n₀ = 6.0606, χ₀ = -0.0433 eV⁻¹, χ = -0.0389 eV⁻¹, U = 2.577 eV

Our DFT code, linear response in r²SCAN+U, polymorph S2, in the lowest state of an earlier search, with U in = Eu 2.65 eV, cell repeated 1×1×1
Crystal: 50 atoms, lattice volume = 657.096 Å³
Eu (atom 42 and its equivalents): n₀ = 6.0880, χ₀ = -0.0719 eV⁻¹, χ = -0.0570 eV⁻¹, U = 3.618 eV
Eu (atom 43 and its equivalents): n₀ = 6.0861, χ₀ = -0.0663 eV⁻¹, χ = -0.0539 eV⁻¹, U = 3.476 eV

Our DFT code, linear response in r²SCAN+U, polymorph S2, in the lowest state of an earlier search, with U in = Eu 3.55 eV, cell repeated 1×1×1
Crystal: 50 atoms, lattice volume = 657.096 Å³
Eu (atom 42 and its equivalents): n₀ = 6.0693, χ₀ = -0.0533 eV⁻¹, χ = -0.0459 eV⁻¹, U = 3.026 eV
Eu (atom 43 and its equivalents): n₀ = 6.0682, χ₀ = -0.0496 eV⁻¹, χ = -0.0434 eV⁻¹, U = 2.878 eV

Our DFT code, linear response in r²SCAN+U, polymorph S2, in the lowest state of the search below, with U in = Eu 2.95 eV, cell repeated 1×1×1
Crystal: 50 atoms, lattice volume = 657.096 Å³
Eu (atom 42 and its equivalents): n₀ = 6.0814, χ₀ = -0.0650 eV⁻¹, χ = -0.0531 eV⁻¹, U = 3.425 eV
Eu (atom 43 and its equivalents): n₀ = 6.0797, χ₀ = -0.0601 eV⁻¹, χ = -0.0502 eV⁻¹, U = 3.280 eV

U by element, polymorph S2. The U used comes from the state before the last search, as the mean over that element's sites, and the last column is how far it moves when recalculated in that search's lowest state
element  U used (eV)  from             change (eV)
Eu       2.95         linear response  0.4

Occupation-matrix control in r²SCAN+U, polymorph S2, Eu with 6 electrons: 11 of 11 starts converged (its two orbital bases give 11 distinct high-spin fillings), and the lowest 10 are listed
start                                              above lowest (eV an ion)  gap (eV)  moments (μB)
↑ z3 xz2 yz2 z(x2-y2) xyz x(x2-3y2), ↓ none        0.0000                    1.45      Eu +5.89,+5.88
↑ z3 xz2 yz2 z(x2-y2) xyz y(3x2-y2), ↓ none        0.0000                    1.45      Eu +5.89,+5.88
↑ x3 z3 x(y2-z2) y(z2-x2) z(x2-y2) xyz, ↓ none     0.0000                    1.45      Eu +5.89,+5.88
↑ y3 z3 x(y2-z2) y(z2-x2) z(x2-y2) xyz, ↓ none     0.0000                    1.45      Eu +5.89,+5.88
↑ x3 y3 z3 x(y2-z2) z(x2-y2) xyz, ↓ none           0.0000                    1.45      Eu +5.89,+5.88
↑ x3 y3 z3 y(z2-x2) z(x2-y2) xyz, ↓ none           0.0000                    1.45      Eu +5.89,+5.88
↑ z3 yz2 z(x2-y2) xyz x(x2-3y2) y(3x2-y2), ↓ none  0.0000                    1.45      Eu +5.89,+5.88
↑ z3 xz2 z(x2-y2) xyz x(x2-3y2) y(3x2-y2), ↓ none  0.0000                    1.45      Eu +5.89,+5.88
↑ x3 y3 z3 x(y2-z2) y(z2-x2) xyz, ↓ none           0.0217                    1.36      Eu +5.89,+5.87
↑ x3 y3 z3 x(y2-z2) y(z2-x2) z(x2-y2), ↓ none      0.0225                    1.45      Eu +5.87,+5.88

Our DFT code, U-ramping in r²SCAN+U, polymorph S2 (some columns)
ramp step   1: up U = 0.0000 eV  F+E_penalty+E_count = -129604.76798752 eV  (n_scf = 40, accepted)
ramp step   2: up U = 0.2500 eV  F+E_penalty+E_count = -129604.71115192 eV  (n_scf = 18, accepted)
ramp step   3: up U = 0.5000 eV  F+E_penalty+E_count = -129604.65592461 eV  (n_scf = 19, accepted)
ramp step   4: up U = 1.0000 eV  F+E_penalty+E_count = -129604.55023560 eV  (n_scf = 22, accepted)
ramp step   5: up U = 1.5000 eV  F+E_penalty+E_count = -129604.45078850 eV  (n_scf = 24, accepted)
ramp step   6: up U = 2.2500 eV  F+E_penalty+E_count = -129604.31286001 eV  (n_scf = 28, accepted)
ramp step   7: up U = 2.9500 eV  F+E_penalty+E_count = -129604.19545895 eV  (n_scf = 31, accepted)

The routes to the ground state at that U, polymorph S2. Each is named for its start, which the run is free to leave. The fillings tried have the nominal charge's count of electrons, or one within an electron of it. Where none of them beat the state that the search began with, an element's lowest filling is that state's
route                          E (eV)         gap (eV)  moments (μB)
lowest of all                  -129604.19546  1.453     Eu +5.89,+5.88
each element's lowest filling  -129604.19545  1.452     Eu +5.89,+5.88
Our code's search              -129604.19545  1.453     Eu +5.89,+5.88
U-ramping                      -129604.19546  1.453     Eu +5.89,+5.88

Unlike fillings after relaxation of the cell and atoms in r²SCAN+U+D4, polymorph S2. The spin orders are calculated on filling 1
state      atoms  volume (Å³ an atom)  space group  E (eV)         gap (eV)  moments (μB)
filling 1  50     13.233               C2           -129608.47796  1.441     Eu +5.89,+5.88
filling 2  50     13.23                C2           -129608.44229  1.355     Eu +5.89,+5.88

The same in HSE06+D4, polymorph S2
state      E (eV)         gap (eV)  moments (μB)
filling 1  -129424.45337  3.303     Eu +5.88,+5.87
filling 2  -129424.45028  3.294     Eu +5.88,+5.87

The primitive cell to which the supercells and wavevectors below refer, and its spins, polymorph S2
a =  -6.4442  -0.0001  -0.0023  (Å; length 6.444)
b =  -3.2220   6.6961  -0.0014  (Å; length 7.431)
c =   0.0310   0.0005 -15.3334  (Å; length 15.333)
element  fractional position   moment (μB)
Eu       0.6043 0.7907 0.5001  +5.89
Eu       0.0773 0.8442 0.0001  +5.88

Collinear spin orders in r²SCAN+U, polymorph S2, with the occupation matrices held (which in tests changed such energies by up to about a third): the lowest 10 of 10, each against parallel spins in its own supercell (rows of the matrix on the primitive cell)
supercell    spins  above parallel (meV a primitive cell)  gap (eV)
100/010/001  ud     -0.006                                 1.45
100/010/002  uuud   -0.003                                 1.45
101/010/002  uuud   0.001                                  1.45
100/011/002  uuud   0.006                                  1.45
110/020/001  uddu   0.014                                  1.46
101/010/002  uudd   0.015                                  1.46
100/020/001  uudd   0.018                                  1.46
110/020/001  uudd   0.018                                  1.46
100/011/002  uudd   0.025                                  1.46
100/020/001  uddu   0.032                                  1.46

The order that is called the lowest from here on, polymorph S2
uu in 100/010/001
It lies 0.006 meV a primitive cell above ud in 100/010/001, and is taken because a near-tie goes to the earlier supercell in a fixed list, and to parallel spins.

Heisenberg fit, E = −Σ J s·s′ over pairs of unit spins within 10.31 Å, polymorph S2: 10 orders, rms energy 0.017 meV, rms miss of an order that is left out 0.006 meV
pair   distance (Å)  pairs a cell  J (meV)         error (meV)
Eu–Eu  6.44–6.44     2             0.001           0.001
Eu–Eu  7.43–7.43     4             0.003           0.000
Eu–Eu  8.32–8.33     4             0.000           0.000
Eu–Eu  9.95–9.95     2             not determined

Our DFT code, HSE06, polymorph S2, the lowest order, run in supercell 100/010/001
Crystal: 50 atoms, lattice volume = 661.654 Å³
Magnetization: 12.0000 μB (218.0000 up, 206.0000 down)
Absolute magnetization: 12.2059 μB (∫|ρ↑−ρ↓|, with the PAW one-centre terms)
E sigma→0 (E₀):  -129414.955359 eV

Our DFT code, HSE06, polymorph S2, a rival (ud in 100/010/001), run in supercell 100/010/001
Crystal: 50 atoms, lattice volume = 661.654 Å³
Magnetization: 0.0000 μB (212.0000 up, 212.0000 down)
Absolute magnetization: 12.2040 μB (∫|ρ↑−ρ↓|, with the PAW one-centre terms)
E sigma→0 (E₀):  -129414.955355 eV

That rival above the lowest order, polymorph S2. It is the closest among the orders that fit one supercell with the lowest, kept their moments before the hybrid and differ from it in the fitted pairs' alignments. The hybrid's difference is rounded to a hundredth of a meV
functional  meV a primitive cell
r²SCAN+U    -0.006
HSE06       0.000

No Monte Carlo for polymorph S2, as the fit doesn't determine the couplings: the orders' rms energy is under a tenth of a meV
range of the orders' energies, a spin, over k_B (K): 0.218

The lowest order after its own relaxation in r²SCAN+U+D4, polymorph S2
state         atoms  volume (Å³ an atom)  space group  E (eV)         gap (eV)  moments (μB)
lowest order  50     13.233               C2           -129608.47796  1.441     Eu +5.89,+5.88



Our DFT code, the run with spin–orbit coupling, polymorph S2. Fully relativistic potentials give this energy a zero of its own.
r²SCAN+U gives a shell that isn't half full too little orbital moment, in an f shell by several times, so its orbital and total moments here are unreliable
Magnetization: |M| = 11.9450 μB,  M = (+11.9450, +0.0001, +0.0042) μB
E sigma→0 (E₀):  -129403.563359 eV
--- Hubbard shell moments (per corrected site; Tr N in electrons; μ in μ_B) ---
  shell 0 (Eu): Tr N=6.0791  μ_S=(+5.9314, +0.0001, +0.0012)  μ_L=(-0.3920, -0.0002, -0.0213)  μ=(+5.5394, -0.0001, -0.0200)
  shell 1 (Eu): Tr N=6.0765  μ_S=(+5.9269, +0.0000, +0.0020)  μ_L=(-0.3893, -0.0003, -0.0367)  μ=(+5.5376, -0.0002, -0.0347)

Our DFT code, high-frequency dielectric tensor by linear response in HSE06, polymorph S2, and the hybrid's share of exact exchange
  3.659   -0.000    0.001
 -0.000    3.518    0.000
  0.001    0.000    3.412
3 / trace = 3 / 10.589 = 0.283
Our DFT code warned that the k-mesh looks too coarse for this response.

On the structure relaxed in r2SCAN+EpsX+D4, polymorph S2 (50 atoms, C2, 12.958 Å³ an atom). The gaps are between the points of a coarse k-mesh, and so are upper limits
method and order              E (eV)         gap (eV)  net moment (μB)  moments (μB)
r2SCAN+EpsX+D4, lowest order  -129553.08449  5.472     12.0             Eu +5.89,+5.88
HSE06+D4, lowest order        -129424.28397  3.416     12.0             Eu +5.87,+5.86

The lowest order's own cell after that relaxation, and its moments over 0.3 μB, polymorph S2
a =  -6.3976  -0.0000  -0.0006  (Å; length 6.398)
b =  -3.1988   6.6489  -0.0001  (Å; length 7.378)
c =   0.0347  -0.0004 -15.2310  (Å; length 15.231)
element  fractional position   moment (μB)
Eu       0.6040 0.7910 0.5001  +5.89
Eu       0.0766 0.8459 0.0001  +5.88

### Limits

An order is the lowest only among the collinear ones that were tried, and on the one state of the open shells that they started from. Any temperature is for classical spins with fitted couplings. For an open f shell that isn't half filled, those leave out the shell's large anisotropy, and the temperature is no prediction.

## Charges and bonding of EuAs3W3O18 in polymorph S2

It is one ordered structure, in space group C2.

Bader's analysis divides space at the surfaces across which the electron density has no gradient, so that each nucleus has a basin. The basins were found in the density of all electrons, rebuilt from the projector-augmented waves, with the weights of Yu and Trinkle in critic2. The smooth valence density was then added up in them, since a grid can't resolve the cusps at the nuclei.

The cell has 50 atoms, and these vectors in Å, which fix the axes x, y and z and all fractional coordinates: a₁ = (-6.4379, 0.0000, -0.0089); a₂ = (-3.2189, 6.6778, -0.0044); a₃ = (0.0153, 0.0000, -15.2845). The density is that of r²SCAN+rVV10 in VASP at 600 eV, on a 3×3×1 mesh of k-points, and is tabulated on a grid of 96×108×240 points. A Hubbard U − J of 7.5 eV on the f shell of Eu is added, as calculated in VASP for this composition, chosen within the range tried to match HSE06's gap, and the structure is kept as it was relaxed, without a U and with the relaxation's own spins. The spins are in the lowest collinear order that was found for a cell of 50 atoms, with opposed sublattices.

```
       N       E                     dE             d eps       ncg     rms          rms(c)
DAV:   1     0.132219766892E+05    0.13222E+05   -0.14032E+05  9336   0.576E+03
DAV:   2     0.357735464526E+04   -0.96446E+04   -0.87939E+04  5568   0.167E+03
DAV:   3    -0.235475059304E+03   -0.38128E+04   -0.35021E+04  7168   0.627E+02
DAV:   4    -0.936970569785E+03   -0.70150E+03   -0.67574E+03  7440   0.279E+02
DAV:   5    -0.983783774443E+03   -0.46813E+02   -0.46036E+02  7744   0.773E+01
DAV:   6    -0.986285523599E+03   -0.25017E+01   -0.24786E+01  8576   0.164E+01    0.131E+02
DAV:   7    -0.797719391802E+03    0.18857E+03   -0.72045E+01  9544   0.418E+01    0.113E+02
DAV:   8    -0.784782149572E+03    0.12937E+02   -0.10826E+02  9216   0.647E+01    0.982E+01
DAV:   9    -0.786900490959E+03   -0.21183E+01   -0.10915E+01  7920   0.140E+01    0.645E+01
DAV:  10    -0.787693847273E+03   -0.79336E+00   -0.28685E+00  9128   0.707E+00    0.360E+01
DAV:  11    -0.788587512819E+03   -0.89367E+00   -0.14773E+00  8920   0.514E+00    0.195E+01
DAV:  12    -0.788085014429E+03    0.50250E+00   -0.19978E+00  9584   0.694E+00    0.709E+00
DAV:  13    -0.788129087236E+03   -0.44073E-01   -0.18931E-01  8888   0.152E+00    0.504E+00
DAV:  14    -0.788138396796E+03   -0.93096E-02   -0.43433E-02 10200   0.877E-01    0.295E+00
DAV:  15    -0.788141290220E+03   -0.28934E-02   -0.13581E-02  9560   0.472E-01    0.209E+00
DAV:  16    -0.788144609507E+03   -0.33193E-02   -0.87826E-03  9832   0.616E-01    0.954E-01
DAV:  17    -0.788148143824E+03   -0.35343E-02   -0.42351E-03  9456   0.443E-01    0.428E-01
DAV:  18    -0.788150327826E+03   -0.21840E-02   -0.21571E-03 10032   0.231E-01    0.270E-01
DAV:  19    -0.788150481028E+03   -0.15320E-03   -0.55608E-04  8896   0.852E-02    0.271E-01
DAV:  20    -0.788150527621E+03   -0.46593E-04   -0.20008E-04  7728   0.367E-02    0.272E-01
DAV:  21    -0.788150884323E+03   -0.35670E-03   -0.67080E-05  5424   0.501E-02    0.259E-01
DAV:  22    -0.788154193221E+03   -0.33089E-02   -0.58578E-04  8488   0.312E-01    0.277E-01
DAV:  23    -0.788157268672E+03   -0.30755E-02   -0.65467E-04  8152   0.310E-01    0.423E-01
DAV:  24    -0.788160143759E+03   -0.28751E-02   -0.71401E-04  7584   0.314E-01    0.472E-01
DAV:  25    -0.788163754709E+03   -0.36109E-02   -0.12161E-03  7488   0.442E-01    0.663E-01
DAV:  26    -0.788166720877E+03   -0.29662E-02   -0.19922E-03  8096   0.440E-01    0.764E-01
DAV:  27    -0.788169430143E+03   -0.27093E-02   -0.16920E-03  7640   0.551E-01    0.878E-01
DAV:  28    -0.788170598560E+03   -0.11684E-02   -0.16194E-03  8272   0.345E-01    0.838E-01
DAV:  29    -0.788170729224E+03   -0.13066E-03   -0.62706E-04  6680   0.912E-02    0.884E-01
DAV:  30    -0.788170718480E+03    0.10744E-04   -0.44115E-05  4736   0.279E-02
   1 F= -.78817072E+03 E0= -.78817072E+03  d E =-.523452E-20  mag=    -0.0000
```

This is critic2's table, with the atoms in order of atomic number. Volumes are in bohr³, each of 0.14818 Å³. The last column has the valence electrons in each basin, and the columns cp, ncp and mult, which label the sites, aren't used. Nor are Pop and Lap, the sums of the whole density and its Laplacian, which the cusps spoil.

```
* Integrated atomic properties
# Integrable properties 1 to 4
# Id   cp   ncp   Name  Z   mult     Volume            Pop             Lap          electrons
  1    1    1      O    8   --   8.96739674E+01  9.09783332E+00 -1.03241603E+01  7.13682595E+00
  2    2    2      O    8   --   8.97065282E+01  9.23062219E+00 -2.37653822E+01  7.15230532E+00
  3    3    3      O    8   --   9.51477001E+01  9.16518559E+00  1.02403727E+00  7.17114699E+00
  4    4    4      O    8   --   9.33718708E+01  9.15926283E+00  3.33062627E+00  7.18746652E+00
  5    5    5      O    8   --   9.76282284E+01  9.19982661E+00 -4.51809577E-02  7.18102587E+00
  6    6    6      O    8   --   8.96031219E+01  9.16938380E+00  8.07636840E+00  7.18258434E+00
  7    7    7      O    8   --   1.08983941E+02  9.04298713E+00 -2.41757864E-03  6.98910243E+00
  8    8    7      O    8   --   1.08631360E+02  9.04201373E+00  1.78865575E-01  6.98814246E+00
  9    9    8      O    8   --   9.91581673E+01  9.21261400E+00 -6.39036197E-03  7.23103486E+00
  10   10   9      O    8   --   1.04021206E+02  9.17783776E+00 -5.86094872E-02  7.19437051E+00
  11   11   10     O    8   --   1.11508228E+02  9.07722285E+00  1.01374482E+00  6.96073999E+00
  12   12   11     O    8   --   1.24803882E+02  8.95725280E+00  3.91470476E-01  6.96276807E+00
  13   13   12     O    8   --   8.73605131E+01  9.00119223E+00  5.57793029E-01  7.00731060E+00
  14   14   13     O    8   --   8.41326060E+01  9.25769941E+00 -1.21851162E+00  7.20904728E+00
  15   15   14     O    8   --   1.09895279E+02  9.23687725E+00  2.98222943E+00  7.20637898E+00
  16   16   15     O    8   --   8.52058811E+01  9.34200428E+00  5.81129686E-01  7.23257130E+00
  17   17   11     O    8   --   1.24597889E+02  8.95590869E+00  2.35975313E-01  6.96247191E+00
  18   18   16     O    8   --   8.15059801E+01  9.23581267E+00  3.89952804E-01  7.21526267E+00
  19   19   5      O    8   --   9.78271638E+01  9.19002126E+00 -4.72834857E+00  7.18234374E+00
  20   20   2      O    8   --   8.97065605E+01  9.23086021E+00 -3.57498375E+00  7.15298212E+00
  21   21   4      O    8   --   9.35032477E+01  9.15177929E+00  1.02168208E+01  7.18821829E+00
  22   22   3      O    8   --   9.51358566E+01  9.13538994E+00  8.66165350E+00  7.17058618E+00
  23   23   1      O    8   --   8.97099467E+01  9.09134423E+00 -9.12928387E+00  7.13645216E+00
  24   24   6      O    8   --   8.94790747E+01  9.17773121E+00  5.89840426E+00  7.18202080E+00
  25   25   17     O    8   --   1.13780882E+02  9.11188688E+00 -7.80686028E-02  6.99797344E+00
  26   26   17     O    8   --   1.14048305E+02  8.99773528E+00  4.30831120E-02  6.99879621E+00
  27   27   9      O    8   --   1.04141839E+02  9.17575805E+00 -3.38375842E-01  7.19489661E+00
  28   28   8      O    8   --   9.92796194E+01  9.25297365E+00  1.17825662E+00  7.23149796E+00
  29   29   14     O    8   --   1.10026817E+02  9.18796220E+00 -7.04469001E-01  7.20671584E+00
  30   30   18     O    8   --   1.11348965E+02  8.92042271E+00  1.73409043E-02  6.95195998E+00
  31   31   15     O    8   --   8.51965689E+01  9.36862765E+00  2.34016867E-01  7.23253449E+00
  32   32   16     O    8   --   8.14806993E+01  9.19183554E+00  3.42594105E-01  7.21498192E+00
  33   33   10     O    8   --   1.11619398E+02  9.05649297E+00  1.82382816E+00  6.96090618E+00
  34   34   12     O    8   --   8.73385543E+01  9.00973469E+00  7.37982668E-01  7.00726182E+00
  35   35   18     O    8   --   1.11632455E+02  8.92140414E+00  2.66723031E+00  6.95267450E+00
  36   36   13     O    8   --   8.41287753E+01  9.20374278E+00 -7.69992606E-01  7.20915580E+00
  37   37   19     As   33  --   4.95216323E+01  2.89692105E+01  3.26213441E-01  1.20931098E+01
  38   38   20     As   33  --   4.81779505E+01  2.87811930E+01  5.81750444E-02  1.21247371E+01
  39   39   21     As   33  --   4.97436340E+01  3.44688808E+01 -5.13185862E+00  1.20918128E+01
  40   40   21     As   33  --   4.97282906E+01  2.97141181E+01 -5.66240188E-01  1.20913241E+01
  41   41   20     As   33  --   4.81850343E+01  2.93495598E+01 -1.16753448E+00  1.21248807E+01
  42   42   19     As   33  --   4.95361712E+01  2.97830690E+01 -7.83406285E-01  1.20926839E+01
  43   43   22     Eu   63  --   1.02329555E+02  5.96728419E+01 -2.74673427E-01  1.46577527E+01
  44   44   23     Eu   63  --   1.01890291E+02  5.95911495E+01 -4.40789461E+00  1.46566217E+01
  45   45   24     W    74  --   6.28971907E+01  7.45969841E+01  1.75441494E+01  1.09638505E+01
  46   46   25     W    74  --   6.43441812E+01  6.58170272E+01 -9.42157074E-01  1.09563463E+01
  47   47   26     W    74  --   6.32771653E+01  7.17951204E+01  7.13814904E+00  1.09421344E+01
  48   48   24     W    74  --   6.29072271E+01  6.99735999E+01 -3.84374248E+00  1.09638807E+01
  49   49   26     W    74  --   6.31905090E+01  6.94274608E+01  1.02498121E-01  1.09422111E+01
  50   50   25     W    74  --   6.42394644E+01  6.79554278E+01 -3.56386024E+00  1.09561388E+01
  51    --   --    ??   --  --   9.49885569E-03  1.82035473E-06 -3.27047360E-01  1.51202946E-06
------------------------------------------------------------------------------------------------
  Sum                            4.43429887E+03  1.04883288E+03 -8.60142513E-11  4.24000000E+02
```

critic2 took 9.8 s, reading the grids included, with 16 threads (AMD EPYC).

The basins hold 424.000 of the cell's 424 valence electrons, and fill 657.10 of its 657.10 Å³. An atom's charge is the valence count that the calculation gives it, less the electrons N in its basin. Its radius is that of a sphere of the basin's volume.

The moments are sums of VASP's spin density in soft-edged spheres round the atoms, as large as can be without overlapping (radii Eu 1.02 Å). They miss the spin between the spheres, so they can lie below VASP's projected moments.

| Site | Atoms | Fractional position | Valence | N | Charge (e) | Volume (Å³) | Radius (Å) | Moment in a sphere (μB) |
| --- | --- | --- | --- | --- | --- | --- | --- | --- |
| Eu1 | 1 | 0.604 0.793 0.500 | 17 | 14.658 | +2.342 | 15.16 | 1.54 | +5.91 |
| Eu2 | 1 | 0.079 0.842 0.000 | 17 | 14.657 | +2.343 | 15.10 | 1.53 | -5.91 |
| As1 | 2 | 0.002 0.448 0.337 | 15 | 12.093 | +2.907 | 7.34 | 1.21 | 0.00, 0.00 |
| As2 | 2 | 0.487 0.470 0.165 | 15 | 12.125 | +2.875 | 7.14 | 1.19 | 0.00, 0.00 |
| As3 | 2 | 0.779 0.937 0.217 | 15 | 12.092 | +2.908 | 7.37 | 1.21 | 0.00, 0.00 |
| W1 | 2 | 0.313 0.860 0.261 | 14 | 10.964 | +3.036 | 9.32 | 1.31 | 0.00, 0.00 |
| W2 | 2 | 0.589 0.299 0.385 | 14 | 10.956 | +3.044 | 9.53 | 1.32 | 0.00, 0.00 |
| W3 | 2 | 0.070 0.343 0.111 | 14 | 10.942 | +3.058 | 9.37 | 1.31 | 0.00, 0.00 |
| O1 | 2 | 0.390 0.311 0.123 | 6 | 7.137 | -1.137 | 13.29 | 1.47 | 0.00, 0.00 |
| O2 | 2 | 0.031 0.835 0.276 | 6 | 7.153 | -1.153 | 13.29 | 1.47 | 0.00, 0.00 |
| O3 | 2 | 0.895 0.276 0.352 | 6 | 7.171 | -1.171 | 14.10 | 1.50 | 0.00, 0.00 |
| O4 | 2 | 0.761 0.373 0.131 | 6 | 7.188 | -1.188 | 13.85 | 1.49 | 0.00, 0.00 |
| O5 | 2 | 0.272 0.340 0.380 | 6 | 7.182 | -1.182 | 14.48 | 1.51 | 0.00, 0.00 |
| O6 | 2 | 0.627 0.800 0.224 | 6 | 7.182 | -1.182 | 13.27 | 1.47 | 0.00, 0.00 |
| O7 | 2 | 0.544 0.500 0.454 | 6 | 6.989 | -0.989 | 16.12 | 1.57 | -0.01, -0.01 |
| O8 | 2 | 0.328 0.711 0.132 | 6 | 7.231 | -1.231 | 14.70 | 1.52 | 0.00, 0.00 |
| O9 | 2 | 0.842 0.664 0.384 | 6 | 7.195 | -1.195 | 15.42 | 1.54 | -0.01, -0.01 |
| O10 | 2 | 0.354 0.897 0.371 | 6 | 6.961 | -0.961 | 16.53 | 1.58 | -0.01, -0.01 |
| O11 | 2 | 0.675 0.087 0.451 | 6 | 6.963 | -0.963 | 18.48 | 1.64 | 0.00, 0.00 |
| O12 | 2 | 0.193 0.097 0.213 | 6 | 7.007 | -1.007 | 12.94 | 1.46 | 0.00, 0.00 |
| O13 | 2 | 0.034 0.480 0.229 | 6 | 7.209 | -1.209 | 12.47 | 1.44 | 0.00, 0.00 |
| O14 | 2 | 0.834 0.955 0.114 | 6 | 7.207 | -1.207 | 16.29 | 1.57 | +0.01, +0.01 |
| O15 | 2 | 0.624 0.157 0.266 | 6 | 7.233 | -1.233 | 12.63 | 1.44 | 0.00, 0.00 |
| O16 | 2 | 0.469 0.534 0.274 | 6 | 7.215 | -1.215 | 12.08 | 1.42 | 0.00, 0.00 |
| O17 | 2 | 0.448 0.547 0.959 | 6 | 6.998 | -0.998 | 16.88 | 1.59 | +0.01, +0.01 |
| O18 | 2 | 0.724 0.136 0.956 | 6 | 6.952 | -0.952 | 16.52 | 1.58 | +0.01, +0.01 |

For an error bar the charges were found again in r²SCAN+U with lighter settings: 500 eV, a 2×2×1 mesh, a grid of 80×90×180 points and no rVV10.

```
* Integrated atomic properties
# Integrable properties 1 to 4
# Id   cp   ncp   Name  Z   mult     Volume            Pop             Lap          electrons
  1    1    1      O    8   --   8.99198582E+01  9.31354754E+00 -1.81863894E+00  7.13785480E+00
  2    2    2      O    8   --   9.01759182E+01  9.07317995E+00 -3.17188685E+00  7.15415181E+00
  3    3    3      O    8   --   9.57195858E+01  9.11771091E+00 -1.10131600E+01  7.17225279E+00
  4    4    4      O    8   --   9.37326767E+01  9.10166025E+00 -6.22889802E+00  7.18917706E+00
  5    5    5      O    8   --   9.77910972E+01  9.09845361E+00 -5.16531597E+00  7.18139902E+00
  6    6    6      O    8   --   9.02861420E+01  9.17664204E+00 -3.81963049E-01  7.18425799E+00
  7    7    7      O    8   --   1.08343683E+02  8.97364588E+00 -7.86548812E-02  6.98370268E+00
  8    8    7      O    8   --   1.08061238E+02  8.97278650E+00  2.22430859E-01  6.98283315E+00
  9    9    8      O    8   --   9.87089134E+01  9.32857217E+00  9.20307192E-02  7.22647672E+00
  10   10   9      O    8   --   1.03596954E+02  9.20423470E+00  3.05359875E-03  7.18994133E+00
  11   11   10     O    8   --   1.10924053E+02  8.96314782E+00 -4.70124166E+00  6.95479360E+00
  12   12   11     O    8   --   1.24890518E+02  9.13240377E+00  2.31155101E+00  6.95880626E+00
  13   13   12     O    8   --   8.73119221E+01  8.98339332E+00  4.13241081E-01  7.00459650E+00
  14   14   13     O    8   --   8.37718894E+01  9.23684870E+00  3.68253293E-01  7.20272979E+00
  15   15   14     O    8   --   1.09364752E+02  9.12612608E+00 -2.09597695E+00  7.20140358E+00
  16   16   15     O    8   --   8.49583884E+01  9.44655370E+00 -4.14099837E-01  7.22866194E+00
  17   17   11     O    8   --   1.24727171E+02  9.11525744E+00  5.21129048E-01  6.95856120E+00
  18   18   16     O    8   --   8.13087188E+01  9.14676530E+00 -2.38852182E-01  7.21155206E+00
  19   19   5      O    8   --   9.79902311E+01  9.11322381E+00 -1.53769099E+01  7.18272414E+00
  20   20   2      O    8   --   9.01331079E+01  9.11102718E+00 -5.06803524E+00  7.15438333E+00
  21   21   4      O    8   --   9.38570329E+01  9.11130483E+00 -5.51043426E+01  7.18998846E+00
  22   22   3      O    8   --   9.57048938E+01  9.16117011E+00 -1.17357487E+01  7.17161224E+00
  23   23   1      O    8   --   8.99482600E+01  9.41385926E+00 -5.84807655E+01  7.13756027E+00
  24   24   6      O    8   --   9.01261928E+01  9.17615945E+00  1.57050611E+00  7.18360423E+00
  25   25   17     O    8   --   1.13886097E+02  8.97013758E+00  1.06380118E-01  6.99391822E+00
  26   26   17     O    8   --   1.14081580E+02  8.91695483E+00 -1.13045979E+01  6.99447137E+00
  27   27   9      O    8   --   1.03738839E+02  9.16651950E+00  1.06395266E+00  7.19045353E+00
  28   28   8      O    8   --   9.88809718E+01  9.41973909E+00 -1.95733094E+00  7.22692441E+00
  29   29   14     O    8   --   1.09526829E+02  9.16469802E+00  2.22073063E+00  7.20153348E+00
  30   30   18     O    8   --   1.10717887E+02  9.05896725E+00  4.88794136E-01  6.94716285E+00
  31   31   15     O    8   --   8.49486930E+01  9.22729122E+00 -4.45463236E-01  7.22860579E+00
  32   32   16     O    8   --   8.13024044E+01  9.17947004E+00 -5.27776565E-01  7.21163350E+00
  33   33   10     O    8   --   1.11019002E+02  8.96739437E+00 -2.62705998E+00  6.95486872E+00
  34   34   12     O    8   --   8.73137710E+01  8.98634460E+00 -3.55328471E+00  7.00459033E+00
  35   35   18     O    8   --   1.10962330E+02  8.95685490E+00 -4.38093145E+00  6.94784113E+00
  36   36   13     O    8   --   8.37582643E+01  9.26232522E+00  3.38759026E-01  7.20267990E+00
  37   37   19     As   33  --   4.97613832E+01  2.85884874E+01  1.65550342E-01  1.21016482E+01
  38   38   20     As   33  --   4.84473699E+01  2.88279449E+01  5.77648698E-01  1.21325749E+01
  39   39   21     As   33  --   4.99290436E+01  2.86950544E+01  6.98069853E-01  1.20985554E+01
  40   40   21     As   33  --   4.99238243E+01  3.06656302E+01  1.23638459E+00  1.20986590E+01
  41   41   20     As   33  --   4.84427681E+01  2.85493621E+01  1.97881103E-01  1.21323507E+01
  42   42   19     As   33  --   4.97981835E+01  2.88256426E+01  3.89261002E-01  1.21017330E+01
  43   43   22     Eu   63  --   1.02242945E+02  5.85399477E+01  1.35075638E+00  1.46570450E+01
  44   44   23     Eu   63  --   1.01811631E+02  6.36064047E+01  1.62412183E+01  1.46564916E+01
  45   45   24     W    74  --   6.31326789E+01  6.83946081E+01  4.90332152E+00  1.09717678E+01
  46   46   25     W    74  --   6.46507319E+01  7.20516948E+01  1.55662631E+01  1.09648163E+01
  47   47   26     W    74  --   6.35426797E+01  6.95217606E+01  7.06999570E+00  1.09502107E+01
  48   48   24     W    74  --   6.31332644E+01  6.80153418E+01  9.14822782E+00  1.09716440E+01
  49   49   26     W    74  --   6.34518367E+01  9.28568127E+01  1.12665365E+02  1.09501695E+01
  50   50   25     W    74  --   6.45406663E+01  7.20477215E+01  2.59401790E+01  1.09646263E+01
------------------------------------------------------------------------------------------------
  Sum                            4.43429887E+03  1.06806078E+03 -6.63042954E-11  4.24000001E+02
```

critic2 took 4.6 s, reading the grids included, with 16 threads (AMD EPYC).

Then they were found with those settings in the hybrid HSE06, with no U.

```
       N       E                     dE             d eps       ncg     rms          rms(c)
DAV:   1    -0.524386896890E+03   -0.52439E+03   -0.14176E+01  4576   0.248E+01    0.150E+02
DAV:   2    -0.524522004283E+03   -0.13511E+00   -0.16815E+00  4480   0.587E+00    0.143E+02
DAV:   3    -0.524490729426E+03    0.31275E-01   -0.17374E-01  4960   0.203E+00    0.117E+02
DAV:   4    -0.524482877936E+03    0.78515E-02   -0.38503E-02  4624   0.904E-01    0.888E+01
DAV:   5    -0.524478434693E+03    0.44432E-02   -0.12354E-02  4384   0.616E-01    0.663E+01
DAV:   6    -0.524477012939E+03    0.14218E-02   -0.40896E-03  3200   0.464E-01    0.497E+01
DAV:   7    -0.524476619857E+03    0.39308E-03   -0.34971E-03  3200   0.371E-01    0.373E+01
DAV:   8    -0.524476257510E+03    0.36235E-03   -0.13662E-03  2720   0.331E-01    0.280E+01
DAV:   9    -0.524475859108E+03    0.39840E-03   -0.97199E-04  2544   0.283E-01    0.211E+01
DAV:  10    -0.524475415986E+03    0.44312E-03   -0.82117E-04  2352   0.243E-01    0.159E+01
DAV:  11    -0.524474941647E+03    0.47434E-03   -0.59175E-04  2048   0.207E-01    0.120E+01
DAV:  12    -0.524474489415E+03    0.45223E-03   -0.62337E-04  2256   0.175E-01    0.908E+00
DAV:  13    -0.524474105603E+03    0.38381E-03   -0.48668E-04  2032   0.140E-01    0.684E+00
DAV:  14    -0.524473805032E+03    0.30057E-03   -0.41528E-04  1888   0.116E-01
   1 F= -.52447381E+03 E0= -.52447381E+03  d E =-.286099E-29  mag=    -0.0000
```

```
* Integrated atomic properties
# Integrable properties 1 to 4
# Id   cp   ncp   Name  Z   mult     Volume            Pop             Lap          electrons
  1    1    1      O    8   --   9.01627377E+01  9.33441007E+00 -1.57139381E+00  7.15904138E+00
  2    2    2      O    8   --   9.04318134E+01  9.09463706E+00 -2.71040149E+00  7.17608008E+00
  3    3    3      O    8   --   9.59261695E+01  9.13884633E+00 -1.12246607E+01  7.19396269E+00
  4    4    4      O    8   --   9.39381442E+01  9.12150024E+00 -6.28638991E+00  7.20930015E+00
  5    5    5      O    8   --   9.80093295E+01  9.11917959E+00 -4.95831364E+00  7.20276226E+00
  6    6    6      O    8   --   9.04887722E+01  9.19643082E+00 -5.89397491E-01  7.20453354E+00
  7    7    7      O    8   --   1.08601757E+02  8.98800525E+00 -1.30242972E-01  6.99775521E+00
  8    8    7      O    8   --   1.08288528E+02  8.98715935E+00  2.59144826E-01  6.99689438E+00
  9    9    8      O    8   --   9.89169429E+01  9.34637160E+00  1.20064076E-01  7.24461575E+00
  10   10   9      O    8   --   1.03871871E+02  9.22226257E+00  7.54153767E-02  7.20886168E+00
  11   11   10     O    8   --   1.11075356E+02  8.97621078E+00 -4.74386408E+00  6.96709919E+00
  12   12   11     O    8   --   1.25234182E+02  9.14605117E+00  2.45237660E+00  6.97197655E+00
  13   13   12     O    8   --   8.74556002E+01  8.99963061E+00  4.48409634E-01  7.02036190E+00
  14   14   13     O    8   --   8.41450685E+01  9.25968668E+00  3.73812110E-01  7.22613522E+00
  15   15   14     O    8   --   1.09690558E+02  9.14371155E+00 -2.05378339E+00  7.21947235E+00
  16   16   15     O    8   --   8.52335486E+01  9.46728286E+00 -4.41860414E-01  7.25016209E+00
  17   17   11     O    8   --   1.25033213E+02  9.12893267E+00  6.07348521E-01  6.97176097E+00
  18   18   16     O    8   --   8.15334646E+01  9.16643795E+00 -2.81108241E-01  7.23156307E+00
  19   19   5      O    8   --   9.82069909E+01  9.13391527E+00 -1.49901635E+01  7.20406307E+00
  20   20   2      O    8   --   9.03804885E+01  9.13234351E+00 -4.66057445E+00  7.17619155E+00
  21   21   4      O    8   --   9.40413744E+01  9.13106622E+00 -5.39966537E+01  7.21003599E+00
  22   22   3      O    8   --   9.59314664E+01  9.18249014E+00 -1.20568234E+01  7.19352951E+00
  23   23   1      O    8   --   9.01941409E+01  9.43475559E+00 -5.90445625E+01  7.15882965E+00
  24   24   6      O    8   --   9.03310260E+01  9.19607001E+00  1.47671317E+00  7.20400324E+00
  25   25   17     O    8   --   1.14167000E+02  8.98443110E+00 -5.34831469E-01  7.00735754E+00
  26   26   17     O    8   --   1.14388887E+02  8.93124713E+00 -1.11035050E+01  7.00789648E+00
  27   27   9      O    8   --   1.04086088E+02  9.18456462E+00  1.11221695E+00  7.20936980E+00
  28   28   8      O    8   --   9.91652769E+01  9.43749288E+00 -1.71199658E+00  7.24505097E+00
  29   29   14     O    8   --   1.09905260E+02  9.18230989E+00  2.32037950E+00  7.21964631E+00
  30   30   18     O    8   --   1.10898208E+02  9.07276577E+00  1.62997726E-01  6.96010152E+00
  31   31   15     O    8   --   8.52238228E+01  9.24811892E+00 -4.58614317E-01  7.25008461E+00
  32   32   16     O    8   --   8.15307188E+01  9.19916379E+00 -8.90679958E-01  7.23167726E+00
  33   33   10     O    8   --   1.11208592E+02  8.98042325E+00 -2.59075887E+00  6.96713770E+00
  34   34   12     O    8   --   8.74543770E+01  9.00258885E+00 -2.62693085E+00  7.02036315E+00
  35   35   18     O    8   --   1.11187955E+02  8.97069890E+00 -4.35920768E+00  6.96077215E+00
  36   36   13     O    8   --   8.41248244E+01  9.28508652E+00  2.42280131E-01  7.22602069E+00
  37   37   19     As   33  --   4.86033848E+01  2.85376694E+01  8.83128310E-02  1.20487568E+01
  38   38   20     As   33  --   4.73636355E+01  2.87753177E+01  5.30694533E-01  1.20778432E+01
  39   39   21     As   33  --   4.87404708E+01  2.86435382E+01  6.72733670E-01  1.20447760E+01
  40   40   21     As   33  --   4.87357414E+01  3.06141488E+01  1.03146594E+00  1.20448774E+01
  41   41   20     As   33  --   4.73562440E+01  2.84966547E+01  2.42897628E-01  1.20775858E+01
  42   42   19     As   33  --   4.86400359E+01  2.87748143E+01  4.63225022E-01  1.20487918E+01
  43   43   22     Eu   63  --   1.02129258E+02  5.85348277E+01  1.20534420E+00  1.46520307E+01
  44   44   23     Eu   63  --   1.01740493E+02  6.36003041E+01  1.58692708E+01  1.46508483E+01
  45   45   24     W    74  --   6.27915434E+01  6.83371536E+01  4.57568307E+00  1.09150596E+01
  46   46   25     W    74  --   6.43335000E+01  7.19981776E+01  1.57031985E+01  1.09119944E+01
  47   47   26     W    74  --   6.32410240E+01  6.94694139E+01  6.89095520E+00  1.08981106E+01
  48   48   24     W    74  --   6.27907065E+01  6.79579063E+01  9.16761472E+00  1.09149506E+01
  49   49   26     W    74  --   6.31477509E+01  9.28045638E+01  1.11906860E+02  1.08980803E+01
  50   50   25     W    74  --   6.42215308E+01  7.19942239E+01  2.60173032E+01  1.09118255E+01
------------------------------------------------------------------------------------------------
  Sum                            4.43429887E+03  1.06806499E+03 -9.24025301E-11  4.24000001E+02
```

The error bar is the root of the sum of the squares of the two changes in each element's mean. It covers the settings and the choice between these two functionals, and not the choice of how to divide space.

| Element | First run (e) | Lighter settings (e) | HSE06 (e) | ± |
| --- | --- | --- | --- | --- |
| Eu | +2.343 | +2.343 | +2.349 | 0.005 |
| As | +2.897 | +2.889 | +2.943 | 0.054 |
| W | +3.046 | +3.038 | +3.092 | 0.054 |
| O | -1.121 | -1.118 | -1.136 | 0.018 |

Hirshfeld's rule divides space otherwise. It shares the density at each point among the atoms in proportion to their free, neutral densities, and usually gives smaller charges. Here it was applied to the smooth valence density of the first run.

```
* Integrated atomic properties
# Integrable properties 1 to 4
# Id   cp   ncp   Name  Z   mult     Volume            Pop             Lap          electrons
  1    1    1      O    8   --   5.99400796E+01  8.20855173E+00 -2.15568257E+00  6.26525726E+00
  2    2    2      O    8   --   5.88789103E+01  8.33481301E+00 -2.20401831E+00  6.27089856E+00
  3    3    3      O    8   --   6.10953471E+01  8.26431188E+00 -2.22313260E+00  6.28638755E+00
  4    4    4      O    8   --   5.87658891E+01  8.23114001E+00 -2.25799018E+00  6.27673423E+00
  5    5    5      O    8   --   6.10845508E+01  8.28366471E+00 -2.26473994E+00  6.28035449E+00
  6    6    6      O    8   --   5.75625446E+01  8.25849556E+00 -2.22056334E+00  6.28822228E+00
  7    7    7      O    8   --   6.80020166E+01  8.34267727E+00 -1.86314032E+00  6.27794001E+00
  8    8    7      O    8   --   6.80020023E+01  8.34267303E+00 -1.86045725E+00  6.27794438E+00
  9    9    8      O    8   --   6.06280693E+01  8.28538626E+00 -2.30127282E+00  6.32366478E+00
  10   10   9      O    8   --   6.46471620E+01  8.34081696E+00 -1.97257622E+00  6.38102806E+00
  11   11   10     O    8   --   7.08345102E+01  8.38560105E+00 -1.80851865E+00  6.25747282E+00
  12   12   11     O    8   --   7.65856327E+01  8.26791469E+00 -1.80086052E+00  6.26215429E+00
  13   13   12     O    8   --   5.83372720E+01  8.24576982E+00 -2.01832377E+00  6.24010659E+00
  14   14   13     O    8   --   5.49797281E+01  8.34669637E+00 -2.26074874E+00  6.31664011E+00
  15   15   14     O    8   --   6.70160037E+01  8.38906791E+00 -1.93725819E+00  6.38360573E+00
  16   16   15     O    8   --   5.45430892E+01  8.40641372E+00 -2.32620852E+00  6.31650339E+00
  17   17   11     O    8   --   7.65856205E+01  8.26687921E+00 -1.79979970E+00  6.26217299E+00
  18   18   16     O    8   --   5.28820810E+01  8.28111637E+00 -2.44667865E+00  6.27758430E+00
  19   19   5      O    8   --   6.10845352E+01  8.27249232E+00 -2.25892095E+00  6.28031608E+00
  20   20   2      O    8   --   5.88789100E+01  8.33437016E+00 -2.22009836E+00  6.27091005E+00
  21   21   4      O    8   --   5.87658910E+01  8.22290704E+00 -2.25543551E+00  6.27668442E+00
  22   22   3      O    8   --   6.10953561E+01  8.23502610E+00 -2.21602933E+00  6.28638146E+00
  23   23   1      O    8   --   5.99400800E+01  8.20245528E+00 -2.15426497E+00  6.26524776E+00
  24   24   6      O    8   --   5.75625436E+01  8.26739708E+00 -2.24204599E+00  6.28825777E+00
  25   25   17     O    8   --   7.07241396E+01  8.40579792E+00 -1.87847870E+00  6.28153139E+00
  26   26   17     O    8   --   7.07241437E+01  8.29084210E+00 -1.86384803E+00  6.28154812E+00
  27   27   9      O    8   --   6.46471662E+01  8.33816773E+00 -1.96871022E+00  6.38102524E+00
  28   28   8      O    8   --   6.06280705E+01  8.32529634E+00 -2.30398047E+00  6.32366820E+00
  29   29   14     O    8   --   6.70160051E+01  8.33979809E+00 -1.95174395E+00  6.38358652E+00
  30   30   18     O    8   --   7.09789003E+01  8.24354306E+00 -1.77773212E+00  6.26396022E+00
  31   31   15     O    8   --   5.45430850E+01  8.43304413E+00 -2.34570108E+00  6.31649610E+00
  32   32   16     O    8   --   5.28820754E+01  8.23741733E+00 -2.44120841E+00  6.27758243E+00
  33   33   10     O    8   --   7.08345164E+01  8.36468667E+00 -1.81188348E+00  6.25746291E+00
  34   34   12     O    8   --   5.83372727E+01  8.25436352E+00 -2.02362561E+00  6.24009955E+00
  35   35   18     O    8   --   7.09789034E+01  8.24377534E+00 -1.77376872E+00  6.26394065E+00
  36   36   13     O    8   --   5.49797291E+01  8.29259912E+00 -2.25226100E+00  6.31663644E+00
  37   37   19     As   33  --   1.24509647E+02  3.11866319E+01  4.80595482E+00  1.42177756E+01
  38   38   20     As   33  --   1.16141224E+02  3.09681522E+01  4.75032426E+00  1.42163212E+01
  39   39   21     As   33  --   1.24365902E+02  3.66827622E+01  4.65192274E+00  1.42112398E+01
  40   40   21     As   33  --   1.24365902E+02  3.19285357E+01  4.72555901E+00  1.42112251E+01
  41   41   20     As   33  --   1.16141224E+02  3.15363012E+01  4.73766697E+00  1.42163465E+01
  42   42   19     As   33  --   1.24509749E+02  3.20010224E+01  4.78377633E+00  1.42177879E+01
  43   43   22     Eu   63  --   2.48176664E+02  6.12676135E+01  5.57516562E+00  1.62501298E+01
  44   44   23     Eu   63  --   2.39944842E+02  6.11962675E+01  5.57804559E+00  1.62610646E+01
  45   45   24     W    74  --   1.53483552E+02  7.68788890E+01  5.90577642E+00  1.32915426E+01
  46   46   25     W    74  --   1.65838685E+02  6.80986337E+01  5.98198182E+00  1.32802491E+01
  47   47   26     W    74  --   1.61263764E+02  7.40884988E+01  6.02593028E+00  1.32772191E+01
  48   48   24     W    74  --   1.53483556E+02  7.22555251E+01  5.92000822E+00  1.32915932E+01
  49   49   26     W    74  --   1.61263759E+02  7.17208107E+01  6.04522415E+00  1.32772401E+01
  50   50   25     W    74  --   1.65838571E+02  7.02372718E+01  5.97437095E+00  1.32802587E+01
------------------------------------------------------------------------------------------------
  Sum                            4.43429887E+03  1.04883288E+03  3.11348280E-10  4.24000000E+02
```

critic2 took 14.1 s, reading the grids included, with 16 threads (AMD EPYC).

| Element | Valence | Mean N | Hirshfeld charge (e) | Bader charge (e) |
| --- | --- | --- | --- | --- |
| Eu | 17 | 16.256 | +0.744 | +2.343 |
| As | 15 | 14.215 | +0.785 | +2.897 |
| W | 14 | 13.283 | +0.717 | +3.046 |
| O | 6 | 6.292 | -0.292 | -1.121 |

The nominal charges are oxidation states that were assumed with the composition, and not calculated, so they need not be this structure's. Against them the mean Bader charges are Eu +2.34 for +3 (78%), As +2.90 for +5 (58%), W +3.05 for +6 (51%) and O -1.12 for -2 (56%).

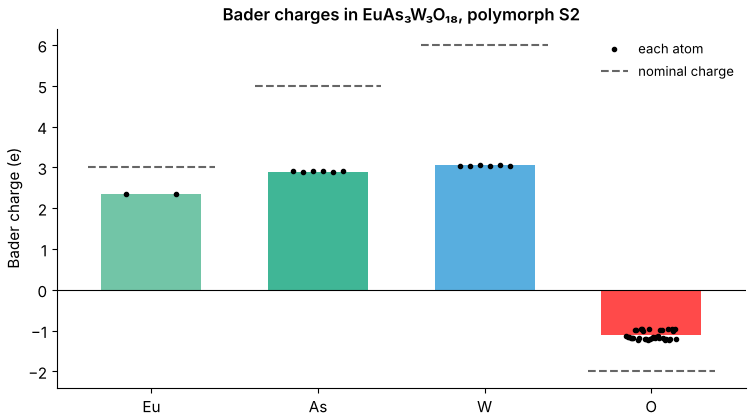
The Bader charge of each atom (dots) and each element's mean (bars), with the assumed nominal charges (dashed).

Neighbours are pairs with no third atom in the sphere that they span, and within 1.2 times either atom's nearest distance, with each distance scaled by the two covalent radii. A contact with under a fifth of the density of the densest one between the same elements is left out, as is one whose line dips twice. Along each pair's straight line the density of all electrons was interpolated, and its least value found. That lies close to the bond critical point of an unbent bond. It is low where closed shells touch, and higher where electrons are shared. Its place divides the distance into two radii.

| Pair | Distance (Å) | In the cell | Least density (e/Å³) | First radius (Å) | Second radius (Å) |
| --- | --- | --- | --- | --- | --- |
| As3–O14 | 1.633 | 2 | 1.555 | 0.78 | 0.85 |
| As1–O9 | 1.644 | 2 | 1.518 | 0.79 | 0.85 |
| As2–O4 | 1.669 | 2 | 1.402 | 0.80 | 0.87 |
| As3–O15 | 1.679 | 2 | 1.390 | 0.81 | 0.87 |
| As2–O1 | 1.684 | 2 | 1.386 | 0.81 | 0.88 |
| As1–O13 | 1.692 | 2 | 1.350 | 0.81 | 0.88 |
| As1–O5 | 1.696 | 2 | 1.320 | 0.81 | 0.88 |
| As3–O6 | 1.697 | 2 | 1.330 | 0.81 | 0.88 |
| As2–O8 | 1.700 | 2 | 1.356 | 0.82 | 0.88 |
| As1–O3 | 1.708 | 2 | 1.306 | 0.82 | 0.89 |
| As3–O2 | 1.716 | 2 | 1.278 | 0.82 | 0.89 |
| As2–O16 | 1.729 | 2 | 1.275 | 0.83 | 0.90 |
| W1–O10 | 1.735 | 2 | 1.708 | 0.92 | 0.82 |
| W2–O11 | 1.738 | 2 | 1.698 | 0.92 | 0.82 |
| W3–O18 | 1.742 | 2 | 1.681 | 0.92 | 0.82 |
| W2–O7 | 1.747 | 2 | 1.654 | 0.93 | 0.82 |
| W1–O12 | 1.750 | 2 | 1.617 | 0.93 | 0.82 |
| W3–O17 | 1.750 | 2 | 1.649 | 0.93 | 0.82 |
| W1–O2 | 1.920 | 2 | 1.035 | 1.02 | 0.90 |
| W2–O5 | 1.930 | 2 | 0.972 | 1.02 | 0.91 |
| W3–O4 | 1.932 | 2 | 0.949 | 1.02 | 0.91 |
| W1–O6 | 1.950 | 2 | 0.962 | 1.03 | 0.92 |
| W2–O3 | 1.971 | 2 | 0.913 | 1.04 | 0.93 |
| W3–O1 | 1.972 | 2 | 0.912 | 1.03 | 0.95 |
| W3–O13 | 2.029 | 2 | 0.780 | 1.08 | 0.95 |
| W2–O15 | 2.064 | 2 | 0.712 | 1.07 | 0.99 |
| W1–O16 | 2.187 | 2 | 0.561 | 1.14 | 1.05 |
| W1–O8 | 2.242 | 2 | 0.499 | 1.17 | 1.08 |
| W2–O16 | 2.312 | 2 | 0.393 | 1.20 | 1.11 |
| Eu2–O14 | 2.249 | 2 | 0.473 | 1.21 | 1.03 |
| Eu1–O9 | 2.265 | 2 | 0.463 | 1.22 | 1.04 |
| Eu1–O10 | 2.448 | 2 | 0.297 | 1.30 | 1.15 |
| Eu1–O7 | 2.462 | 2 | 0.288 | 1.30 | 1.16 |
| Eu2–O18 | 2.470 | 2 | 0.283 | 1.31 | 1.16 |
| Eu2–O8 | 2.502 | 2 | 0.264 | 1.33 | 1.18 |
| Eu2–O17 | 2.513 | 2 | 0.255 | 1.33 | 1.18 |
| Eu1–O11 | 2.533 | 2 | 0.243 | 1.34 | 1.19 |

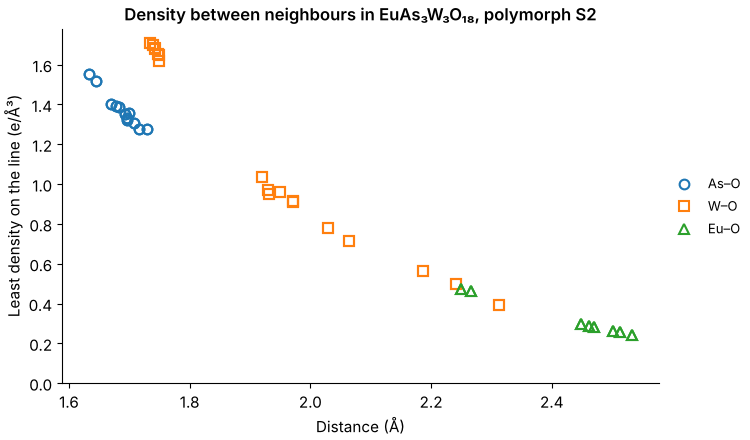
The least electron density on the straight line between each pair of neighbours, against their distance.

This is the density in e/Å³ along the densest contact of each pair of elements, against the share of the way from the first atom to the second.

| Share | As–O, 1.63 Å | W–O, 1.73 Å | Eu–O, 2.25 Å |
| --- | --- | --- | --- |
| 0.15 | 77.1 | 155 | 53.1 |
| 0.20 | 38.4 | 48.9 | 15.6 |
| 0.25 | 16.2 | 18.7 | 6.22 |
| 0.30 | 6.83 | 9.56 | 3.46 |
| 0.35 | 3.26 | 5.54 | 2.06 |
| 0.40 | 1.99 | 3.39 | 1.21 |
| 0.45 | 1.6 | 2.27 | 0.733 |
| 0.50 | 1.57 | 1.79 | 0.516 |
| 0.55 | 1.75 | 1.72 | 0.477 |
| 0.60 | 2.07 | 1.97 | 0.585 |
| 0.65 | 2.56 | 2.46 | 0.864 |
| 0.70 | 3.24 | 3.25 | 1.39 |
| 0.75 | 4.15 | 4.37 | 2.29 |
| 0.80 | 5.24 | 5.77 | 3.73 |
| 0.85 | 7.24 | 7.73 | 5.68 |

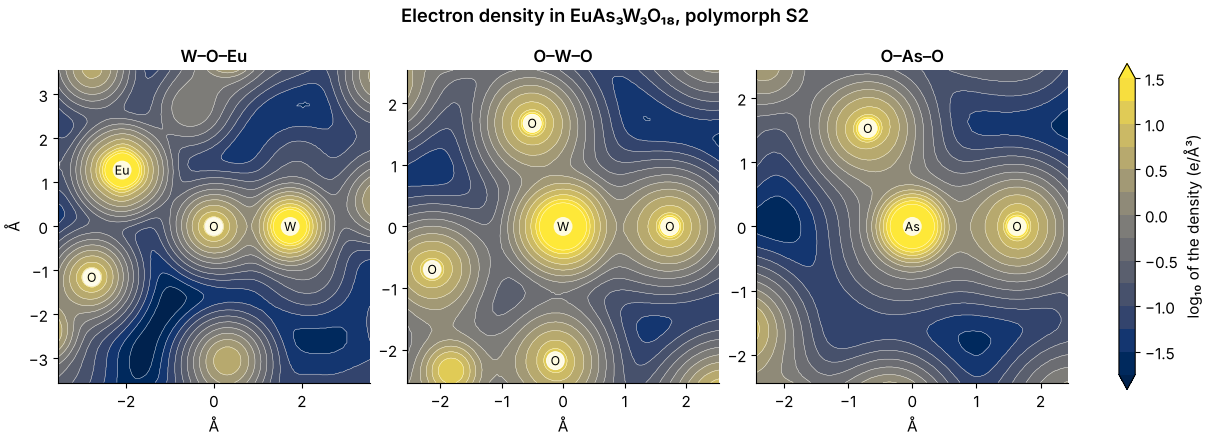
The density of all electrons in planes through W–O–Eu, O–W–O and O–As–O, with contours a quarter of a decade apart. Atoms within 0.35 Å of a plane are labelled.

The electron localisation function, ELF, is near 1 where electrons pair, 0.5 in a uniform gas, and near 0 between closed shells. It was found from the smooth valence orbitals, as the mean of the two spins', on a grid of 40×48×96 points, so it is only qualitative near a nucleus, and means nothing inside the cores. These are its values along the same lines.

| Share | As–O | W–O | Eu–O |
| --- | --- | --- | --- |
| 0.25 | 0.47 | 0.83 | 0.79 |
| 0.30 | 0.56 | 0.79 | 0.80 |
| 0.35 | 0.66 | 0.69 | 0.75 |
| 0.40 | 0.72 | 0.53 | 0.60 |
| 0.45 | 0.75 | 0.36 | 0.34 |
| 0.50 | 0.77 | 0.32 | 0.16 |
| 0.55 | 0.78 | 0.42 | 0.16 |
| 0.60 | 0.78 | 0.59 | 0.36 |
| 0.65 | 0.77 | 0.74 | 0.66 |
| 0.70 | 0.73 | 0.79 | 0.81 |
| 0.75 | 0.64 | 0.76 | 0.84 |

| Pair | Mean ELF where the density is least |
| --- | --- |
| As–O | 0.75 |
| W–O | 0.29 |
| Eu–O | 0.10 |

Its maxima above 0.6 that lie over 0.45 Å from every nucleus mark bonding pairs, lone pairs, or the closed outer shell of an anion or a cation. One this close to a heavy atom can lie inside its core. In a void with almost no density the function is unreliable. Those over 0.5 Å beyond the nearest atom's covalent radius aren't listed. This is the highest beside each site.

| Nearest site | ELF | Fractional position | Distance (Å) | Next nearest | Its distance (Å) |
| --- | --- | --- | --- | --- | --- |
| O1 | 0.89 | 0.450 0.229 0.135 | 0.59 | As2 | 1.96 |
| O3 | 0.89 | 0.850 0.208 0.677 | 0.64 | As1 | 1.99 |
| O6 | 0.89 | 0.600 0.729 0.802 | 0.62 | As3 | 1.97 |
| O2 | 0.88 | 0.200 0.771 0.698 | 0.63 | As3 | 2.02 |
| O8 | 0.88 | 0.375 0.729 0.104 | 0.58 | As2 | 1.96 |
| O7 | 0.88 | 0.525 0.583 0.469 | 0.61 | Eu1 | 1.89 |
| O10 | 0.88 | 0.375 0.917 0.406 | 0.59 | Eu1 | 1.97 |
| O13 | 0.88 | 0.975 0.562 0.219 | 0.58 | As1 | 1.97 |
| O11 | 0.88 | 0.700 0.021 0.479 | 0.62 | Eu1 | 2.06 |
| O18 | 0.88 | 0.175 0.042 0.042 | 0.64 | Eu2 | 1.94 |
| O14 | 0.88 | 0.275 0.979 0.906 | 0.60 | As3 | 1.90 |
| O15 | 0.88 | 0.525 0.188 0.250 | 0.63 | As3 | 1.93 |
| O9 | 0.88 | 0.425 0.729 0.635 | 0.58 | As1 | 1.93 |
| O4 | 0.88 | 0.925 0.312 0.896 | 0.61 | As2 | 1.89 |
| O17 | 0.88 | 0.400 0.625 0.979 | 0.61 | Eu2 | 2.02 |
| W2 | 0.88 | 0.050 0.292 0.604 | 0.46 | O3 | 1.62 |
| O5 | 0.88 | 0.425 0.312 0.583 | 0.61 | As1 | 1.96 |
| O16 | 0.88 | 0.525 0.479 0.302 | 0.59 | W2 | 1.76 |
| W1 | 0.87 | 0.250 0.917 0.271 | 0.46 | O12 | 1.51 |
| O12 | 0.87 | 0.675 0.167 0.812 | 0.60 | W3 | 1.66 |
| W3 | 0.87 | 0.000 0.354 0.094 | 0.50 | O4 | 1.59 |
| Eu2 | 0.85 | 0.025 0.792 0.021 | 0.69 | O17 | 1.90 |
| Eu1 | 0.84 | 0.675 0.792 0.469 | 0.66 | O9 | 1.69 |

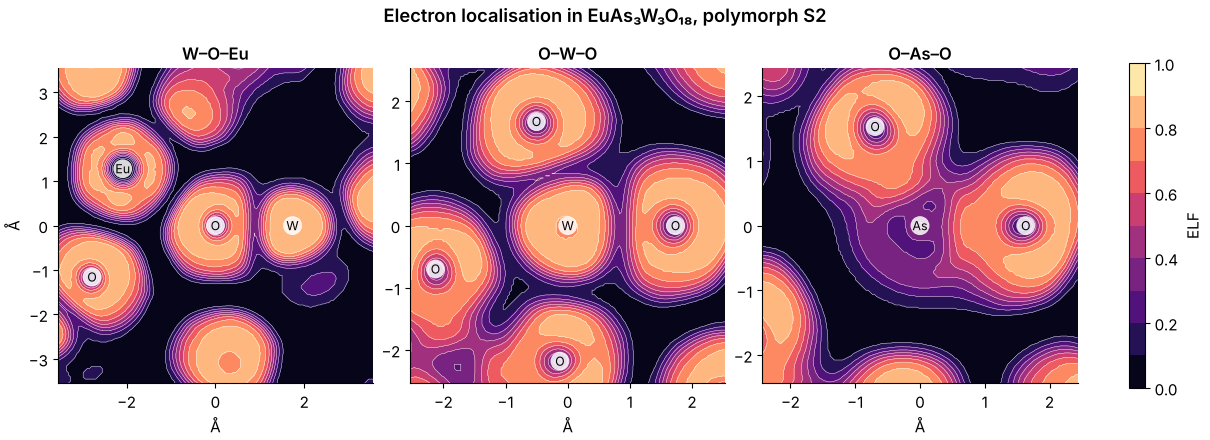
The electron localisation function of the valence electrons in planes through W–O–Eu, O–W–O and O–As–O. Atoms within 0.35 Å of a plane are labelled, and values inside their cores mean nothing. Any specks or ragged edges where the density is low are numerical noise.

VASP averages an electron's electrostatic energy in the smooth density over a small sphere round each nucleus. Between atoms of one element, a lower energy tends to bind the core electrons more tightly. It isn't a core level, which also feels exchange and correlation, and the true shape of the atom's own shells inside its sphere. So calculated core levels can split by more or less. These are VASP's values in eV, with the atoms in order of atomic number.

```
 average (electrostatic) potential at core
       1-121.2977       2-121.2213       3-120.9156       4-121.3886       5-121.0512
       6-121.0711       7-120.3944       8-120.3945       9-120.8827      10-119.9196
      11-120.7896      12-120.5844      13-121.0047      14-120.6929      15-119.9858
      16-120.7586      17-120.5843      18-121.3339      19-121.0514      20-121.2209
      21-121.3897      22-120.9150      23-121.2979      24-121.0704      25-120.5975
      26-120.5973      27-119.9197      28-120.8830      29-119.9856      30-120.4355
      31-120.7583      32-121.3337      33-120.7897      34-121.0043      35-120.4350
      36-120.6924      37 -39.8314      38 -40.4424      39 -39.9100      40 -39.9100
      41 -40.4426      42 -39.8307      43 -96.6177      44 -96.7369      45-102.3630
      46-102.1187      47-102.2199      48-102.3635      49-102.2194      50-102.1189
```

| Site | Energy at the core (eV) | Below the element's mean (eV) | Madelung potential of the Bader charges (V) | Of the nominal charges (V) |
| --- | --- | --- | --- | --- |
| Eu1 | -96.618 | -0.06 | -23.08 | -38.23 |
| Eu2 | -96.737 | +0.06 | -22.92 | -34.98 |
| As1 | -39.831 | -0.23 | -32.27 | -54.48 |
| As2 | -40.442 | +0.38 | -30.84 | -50.59 |
| As3 | -39.910 | -0.15 | -32.01 | -53.02 |
| W1 | -102.363 | +0.13 | -30.26 | -57.21 |
| W2 | -102.119 | -0.12 | -31.55 | -60.76 |
| W3 | -102.220 | -0.01 | -31.63 | -60.15 |
| O1 | -121.298 | +0.50 | +16.47 | +30.92 |
| O2 | -121.221 | +0.43 | +17.27 | +32.38 |
| O3 | -120.915 | +0.12 | +16.84 | +30.36 |
| O4 | -121.389 | +0.59 | +17.52 | +32.44 |
| O5 | -121.051 | +0.26 | +16.82 | +29.69 |
| O6 | -121.071 | +0.27 | +17.74 | +33.13 |
| O7 | -120.394 | -0.40 | +12.49 | +22.41 |
| O8 | -120.883 | +0.09 | +17.52 | +30.02 |
| O9 | -119.920 | -0.88 | +15.23 | +22.85 |
| O10 | -120.790 | -0.01 | +12.12 | +22.73 |
| O11 | -120.584 | -0.21 | +11.37 | +20.48 |
| O12 | -121.005 | +0.21 | +14.50 | +30.85 |
| O13 | -120.693 | -0.10 | +17.78 | +33.12 |
| O14 | -119.986 | -0.81 | +15.25 | +24.11 |
| O15 | -120.758 | -0.04 | +18.05 | +33.10 |
| O16 | -121.334 | +0.54 | +18.30 | +34.69 |
| O17 | -120.597 | -0.20 | +12.91 | +24.83 |
| O18 | -120.435 | -0.36 | +10.88 | +21.33 |

The Madelung potentials are Ewald sums over point charges at the other nuclei. A higher one binds electrons more tightly, but it leaves out the atom's own charge and the shapes of its neighbours, so it need not follow small shifts. Their energy, E = ½ Σ qV, is -18.62 eV per atom with the Bader charges and -59.76 with the nominal ones.

## Thermal expansion and heat capacity of polymorph S2

The phonons here are calculated in the learned interatomic potential that was used for the structure search.

A harmonic crystal doesn't expand. A real one does because its frequencies change with strain, so that straining it can lower the phonons' free energy at the cost of some elastic energy. Two routes are taken. The first expands to first order about the static structure, which gives every direction. The second finds the least of the free energy over several volumes, which also gives the bulk modulus against temperature, but it keeps the static shape of the cell at each volume. Neither includes the change of frequency that the phonons' own amplitudes bring.

### Polymorph S2

The structure (C2, 50 atoms) was taken from DFT and relaxed again in the learned potential, since phonons need a structure at rest in the forces that are used. Its volume went from 13.142 to 13.123 Å³ per atom, a change of −0.1%, and the furthest that an atom moved within the cell was 0.052 Å. The conventional cell is then a = 6.428, b = 13.373 and c = 15.267 Å, with α = 90.0°, β = 89.9° and γ = 90.0°.

The force constants come from moving each of the 50 atoms of the primitive cell by ±0.02 Å along three axes, in a supercell of 3350 atoms whose shortest repeat is 36.7 Å. On a mesh of 10×8×4 wave vectors, which avoids Γ, the frequencies reach 31.96 THz and average 12.67 THz. The lowest is 0.12 THz, so none on this mesh is imaginary.

The softest interpolated modes were calculated again in supercells that hold their wave vectors, which are given in the conventional cell's reciprocal axes.

| q | Atoms in the supercell | Lowest mode as interpolated (THz) | Calculated directly (THz) |
| --- | --- | --- | --- |
| (−1/21, 1/21, −1/7) | 1050 | 0.21i | 0.34 |

The mesh's modes are spread as follows, per atom of the crystal. Each mode is divided among the elements by their shares of its kinetic energy.

| Frequency (THz) | All | O | As | Eu | W |
| --- | --- | --- | --- | --- | --- |
| 0.00 to 1.07 | 0.0071 | 0.0017 | 0.0013 | 0.0009 | 0.0032 |
| 1.07 to 2.13 | 0.0881 | 0.0214 | 0.0153 | 0.0142 | 0.0373 |
| 2.13 to 3.20 | 0.2200 | 0.0612 | 0.0367 | 0.0322 | 0.0899 |
| 3.20 to 4.26 | 0.2139 | 0.0769 | 0.0321 | 0.0390 | 0.0659 |
| 4.26 to 5.33 | 0.2126 | 0.1100 | 0.0315 | 0.0218 | 0.0492 |
| 5.33 to 6.39 | 0.1489 | 0.1037 | 0.0219 | 0.0035 | 0.0197 |
| 6.39 to 7.46 | 0.1581 | 0.1162 | 0.0253 | 0.0015 | 0.0151 |
| 7.46 to 8.52 | 0.2000 | 0.1691 | 0.0163 | 0.0016 | 0.0129 |
| 8.52 to 9.59 | 0.1643 | 0.1308 | 0.0222 | 0.0020 | 0.0093 |
| 9.59 to 10.66 | 0.1675 | 0.1364 | 0.0228 | 0.0013 | 0.0070 |
| 10.66 to 11.72 | 0.2232 | 0.1840 | 0.0246 | 0.0010 | 0.0136 |
| 11.72 to 12.79 | 0.1523 | 0.1234 | 0.0205 | 0.0004 | 0.0079 |
| 12.79 to 13.85 | 0.0918 | 0.0760 | 0.0126 | 0.0001 | 0.0030 |
| 13.85 to 14.92 | 0.0322 | 0.0282 | 0.0034 | 0.0000 | 0.0006 |
| 14.92 to 15.98 | 0.1200 | 0.1048 | 0.0112 | 0.0001 | 0.0039 |
| 15.98 to 17.05 | 0.0400 | 0.0333 | 0.0055 | 0.0001 | 0.0011 |
| 17.05 to 18.11 | 0.0400 | 0.0332 | 0.0057 | 0.0001 | 0.0010 |
| 22.38 to 23.44 | 0.0480 | 0.0412 | 0.0067 | 0.0000 | 0.0001 |
| 23.44 to 24.51 | 0.0720 | 0.0637 | 0.0079 | 0.0000 | 0.0004 |
| 24.51 to 25.57 | 0.1124 | 0.0993 | 0.0113 | 0.0000 | 0.0017 |
| 25.57 to 26.64 | 0.1082 | 0.0964 | 0.0062 | 0.0000 | 0.0056 |
| 26.64 to 27.70 | 0.0999 | 0.0879 | 0.0065 | 0.0000 | 0.0055 |
| 27.70 to 28.77 | 0.0839 | 0.0794 | 0.0022 | 0.0000 | 0.0022 |
| 28.77 to 29.83 | 0.0663 | 0.0618 | 0.0029 | 0.0000 | 0.0015 |
| 29.83 to 30.90 | 0.0894 | 0.0826 | 0.0051 | 0.0000 | 0.0017 |
| 30.90 to 31.97 | 0.0400 | 0.0373 | 0.0023 | 0.0000 | 0.0004 |

#### Heat capacity and entropy

With x = hν/kT, a mode adds k·x²eˣ/(eˣ − 1)² to the heat capacity, k[x/(eˣ − 1) − ln(1 − e⁻ˣ)] to the entropy, and hν/2 + kT ln(1 − e⁻ˣ) to the free energy. These are averaged over the mesh, and given per atom. The mean square frequency is 240.66 THz², which corresponds to a Debye temperature of (h/k)·√(5⟨ν²⟩/3) = 961 K.

| T (K) | Free energy (meV) | Energy (meV) | Entropy (k) | Cv (k) | Cv (J/(g K)) |
| --- | --- | --- | --- | --- | --- |
| 0 | 78.60 | 78.60 | 0.0000 | 0.0000 | 0.0000 |
| 30 | 78.56 | 78.70 | 0.0520 | 0.1419 | 0.0243 |
| 40 | 78.49 | 78.87 | 0.1081 | 0.2549 | 0.0436 |
| 50 | 78.37 | 79.14 | 0.1776 | 0.3734 | 0.0638 |
| 75 | 77.77 | 80.26 | 0.3847 | 0.6654 | 0.1137 |
| 100 | 76.70 | 81.99 | 0.6138 | 0.9351 | 0.1598 |
| 125 | 75.12 | 84.26 | 0.8485 | 1.1713 | 0.2002 |
| 150 | 73.04 | 87.01 | 1.0804 | 1.3727 | 0.2346 |
| 200 | 67.43 | 93.65 | 1.5213 | 1.6922 | 0.2892 |
| 250 | 59.99 | 101.48 | 1.9262 | 1.9352 | 0.3307 |
| 300 | 50.88 | 110.25 | 2.2965 | 2.1255 | 0.3633 |
| 350 | 40.24 | 119.74 | 2.6359 | 2.2759 | 0.3890 |
| 400 | 28.20 | 129.81 | 2.9479 | 2.3951 | 0.4093 |
| 450 | 14.87 | 140.35 | 3.2357 | 2.4899 | 0.4255 |
| 500 | 0.35 | 151.24 | 3.5021 | 2.5659 | 0.4385 |
| 600 | −31.94 | 173.87 | 3.9804 | 2.6772 | 0.4575 |
| 700 | −68.08 | 197.28 | 4.3991 | 2.7522 | 0.4704 |
| 800 | −107.62 | 221.24 | 4.7703 | 2.8046 | 0.4793 |
| 900 | −150.18 | 245.58 | 5.1029 | 2.8424 | 0.4858 |
| 1000 | −195.47 | 270.20 | 5.4039 | 2.8704 | 0.4906 |

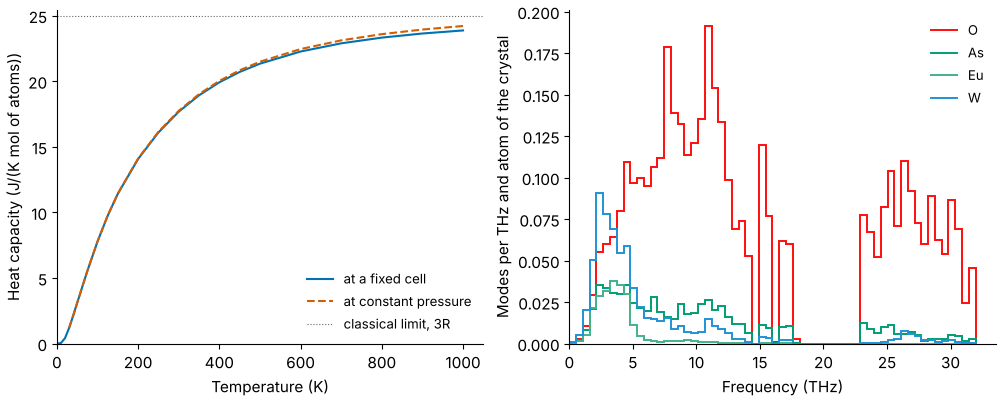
The lattice's heat capacity in S2 (left), and the density of the phonons from which it comes, divided among the elements by their shares of each mode's kinetic energy (right).

#### Stiffness

The cell was strained by ±0.6% in each of the six Voigt directions, with shears as engineering strains, and its atoms were relaxed each time. x, y and z are the Cartesian axes in which the conventional cell's unit vectors are a = (−1.000, 0.000, 0.000), b = (0.000, −1.000, 0.000), c = (−0.002, 0.000, 1.000). Stresses are in GPa, and positive in tension.

| Strain | xx | yy | zz | yz | xz | xy | Energy (meV/atom) | Largest shift (Å) |
| --- | --- | --- | --- | --- | --- | --- | --- | --- |
| +xx | 1.359 | 0.230 | 0.213 | 0.000 | 0.030 | 0.000 | 0.335 | 0.027 |
| −xx | −1.352 | −0.228 | −0.216 | 0.000 | −0.036 | 0.000 | 0.333 | 0.027 |
| +yy | 0.226 | 0.821 | 0.238 | 0.000 | 0.022 | 0.000 | 0.206 | 0.015 |
| −yy | −0.233 | −0.863 | −0.247 | 0.000 | −0.019 | 0.000 | 0.208 | 0.016 |
| +zz | 0.208 | 0.237 | 0.830 | 0.000 | −0.014 | 0.000 | 0.208 | 0.020 |
| −zz | −0.221 | −0.246 | −0.872 | 0.000 | 0.015 | 0.000 | 0.213 | 0.020 |
| +yz | −0.003 | −0.006 | −0.005 | 0.226 | 0.000 | −0.012 | 0.057 | 0.012 |
| −yz | −0.003 | −0.006 | −0.005 | −0.226 | 0.000 | 0.012 | 0.057 | 0.012 |
| +xz | 0.032 | 0.018 | −0.018 | 0.000 | 0.217 | 0.000 | 0.055 | 0.011 |
| −xz | −0.035 | −0.023 | 0.011 | 0.000 | −0.217 | 0.000 | 0.055 | 0.011 |
| +xy | −0.003 | −0.004 | −0.001 | −0.012 | 0.001 | 0.298 | 0.075 | 0.011 |
| −xy | −0.003 | −0.004 | −0.001 | 0.012 | 0.001 | −0.298 | 0.075 | 0.011 |

Each column of the stiffness is the difference between two such stresses over 0.012. So C₁₁ = (1.359 − (−1.352))/0.012 = 225.9 GPa. Making the matrix symmetric and giving it the relaxed structure's symmetry changes no entry by more than 0.1 GPa.

| C (GPa) | xx | yy | zz | yz | xz | xy |
| --- | --- | --- | --- | --- | --- | --- |
| xx | 225.9 | 38.2 | 35.8 | 0.0 | 5.6 | 0.0 |
| yy | 38.2 | 140.4 | 40.3 | 0.0 | 3.4 | 0.0 |
| zz | 35.8 | 40.3 | 141.8 | 0.0 | −2.4 | 0.0 |
| yz | 0.0 | 0.0 | 0.0 | 37.7 | 0.0 | −1.9 |
| xz | 5.6 | 3.4 | −2.4 | 0.0 | 36.2 | 0.0 |
| xy | 0.0 | 0.0 | 0.0 | −1.9 | 0.0 | 49.6 |

Its least eigenvalue is 35.7 GPa, so it resists every strain. Its inverse is the compliance S, and one over the sum of S's upper left nine entries is the static bulk modulus under even pressure, 78.7 GPa.

#### Grüneisen parameters

The force constants were calculated again in each of the twelve strained cells. A mode with eigenvector e and angular frequency ω then has γᵢ = −⟨e|∂D/∂εᵢ|e⟩/(2ω²) = −∂ln ω/∂εᵢ, where D is the dynamical matrix, and its volume parameter is the mean of γ along x, y and z. The optical modes at Γ are these. Each tensor is given the relaxed structure's symmetry, since a supercell can have less. Modes within 0.005 THz share their mean. No separate long-range electric term is added to the phonons, so the splitting of longitudinal from transverse optical modes is missing at Γ and rough near it.

| Mode | THz | Mostly | γ xx | γ yy | γ zz | γ volume |
| --- | --- | --- | --- | --- | --- | --- |
| 4 | 1.19 | W 54% | 1.10 | 1.28 | 1.85 | 1.41 |
| 5 | 1.31 | W 49% | 2.05 | 3.55 | 4.10 | 3.23 |
| 6 | 1.90 | W 39% | 1.38 | 2.68 | 1.27 | 1.77 |
| 7 | 1.99 | W 32% | 0.38 | 0.79 | 1.40 | 0.86 |
| 8 | 2.19 | O 35% | −0.64 | −0.23 | −1.06 | −0.64 |
| 9 | 2.27 | W 50% | 1.32 | 0.99 | 2.93 | 1.75 |
| 10 | 2.30 | W 57% | 2.86 | 0.91 | 0.52 | 1.43 |
| 11 | 2.42 | W 65% | 1.38 | 0.18 | 0.23 | 0.60 |
| 12 | 2.46 | Eu 36% | −0.69 | −0.54 | −0.99 | −0.74 |
| 13 | 2.63 | O 58% | 2.45 | 2.27 | 2.97 | 2.56 |
| 14 | 2.64 | W 47% | 1.69 | 0.94 | 1.01 | 1.21 |
| 15 | 2.75 | O 67% | 3.29 | 2.41 | 3.25 | 2.98 |
| 16 | 2.76 | Eu 45% | 1.61 | 4.10 | 1.44 | 2.39 |
| 17 | 2.95 | W 49% | 0.68 | 2.59 | 2.05 | 1.77 |
| 18 | 3.10 | W 42% | 0.77 | 2.31 | 0.95 | 1.34 |
| 19 | 3.16 | W 32% | 0.58 | 1.98 | 2.02 | 1.52 |
| 20 | 3.54 | W 31% | 1.20 | 2.88 | 1.05 | 1.71 |
| 21 | 3.62 | W 37% | 1.03 | 1.43 | 0.65 | 1.04 |
| 22 | 3.71 | Eu 46% | 1.38 | 4.90 | 2.08 | 2.78 |
| 23 | 3.82 | As 32% | −0.39 | 0.05 | 0.58 | 0.08 |
| 24 | 3.96 | O 37% | 1.24 | 1.75 | 1.76 | 1.58 |
| 25 | 4.10 | W 41% | 0.90 | 1.50 | 1.34 | 1.25 |
| 26 | 4.13 | Eu 53% | 1.05 | 1.28 | 1.59 | 1.31 |
| 27 | 4.25 | O 46% | −0.49 | 2.02 | 0.55 | 0.69 |
| 28 | 4.40 | W 35% | 0.95 | 2.92 | 1.76 | 1.88 |
| 29 | 4.48 | W 49% | 0.10 | 3.21 | 0.77 | 1.36 |
| 30 | 4.55 | Eu 44% | 1.48 | 1.36 | 0.90 | 1.24 |
| 31 | 4.65 | O 47% | 0.04 | 0.96 | −0.52 | 0.16 |
| 32 | 4.66 | O 51% | 0.76 | 0.93 | −0.23 | 0.49 |
| 33 | 4.81 | O 69% | −0.15 | 1.12 | 0.33 | 0.43 |
| 34 | 4.92 | O 75% | −0.31 | 0.83 | 0.85 | 0.46 |
| 35 | 5.07 | O 73% | −0.18 | 0.87 | 0.33 | 0.34 |
| 36 | 5.14 | O 40% | 0.80 | 1.54 | 1.15 | 1.16 |
| 37 | 5.31 | O 66% | −0.05 | 0.94 | 0.10 | 0.33 |
| 38 | 5.33 | O 74% | −0.04 | 0.84 | 0.18 | 0.32 |
| 39 | 5.55 | O 83% | 0.54 | 1.01 | 0.06 | 0.54 |
| 40 | 5.58 | O 64% | 0.60 | 0.41 | −0.12 | 0.30 |
| 41 | 5.77 | O 71% | 0.40 | 0.90 | 0.67 | 0.66 |
| 42 | 5.87 | O 61% | 0.75 | 0.52 | 0.70 | 0.65 |
| 43 | 6.29 | O 83% | 0.32 | 1.48 | −0.18 | 0.54 |
| 44 | 6.39 | O 77% | 0.75 | 1.34 | 0.30 | 0.80 |
| 45 | 6.43 | O 66% | 0.73 | 0.56 | 0.26 | 0.51 |
| 46 | 6.50 | O 75% | 0.49 | 0.79 | 0.14 | 0.47 |
| 47 | 6.69 | O 79% | −0.24 | 0.04 | 0.17 | −0.01 |
| 48 | 6.80 | O 81% | 0.65 | 0.34 | −0.33 | 0.22 |
| 49 | 6.89 | O 68% | 0.39 | 0.48 | 0.65 | 0.51 |
| 50 | 6.93 | O 72% | 0.18 | 0.54 | 0.28 | 0.33 |
| 51 | 7.12 | O 61% | 0.22 | 0.77 | 0.97 | 0.65 |
| 52 | 7.17 | O 75% | 0.49 | 0.14 | 0.62 | 0.42 |
| 53 | 7.23 | O 81% | 0.06 | 0.61 | −0.34 | 0.11 |
| 54 | 7.23 | O 71% | 0.70 | 0.85 | 0.14 | 0.57 |
| 55 | 7.39 | O 77% | 1.25 | −0.10 | 0.03 | 0.39 |
| 56 | 7.55 | O 73% | 0.40 | −0.06 | 0.00 | 0.11 |
| 57 | 7.74 | O 90% | −0.07 | 0.09 | −0.62 | −0.20 |
| 58 | 7.84 | O 90% | 0.52 | 0.36 | 0.21 | 0.36 |
| 59 | 7.87 | O 88% | 0.86 | −0.02 | 0.25 | 0.36 |
| 60 | 7.99 | O 87% | 0.95 | −0.07 | 0.20 | 0.36 |
| 61 | 8.11 | O 89% | 0.52 | 0.07 | 0.21 | 0.27 |
| 62 | 8.32 | O 89% | 0.49 | 0.39 | 0.51 | 0.46 |
| 63 | 8.33 | O 91% | 0.76 | 0.56 | 0.63 | 0.65 |
| 64 | 8.40 | O 91% | 0.49 | 0.13 | −0.14 | 0.16 |
| 65 | 8.58 | O 83% | 0.50 | 0.40 | 0.29 | 0.40 |
| 66 | 8.78 | O 84% | 0.58 | 0.55 | −0.05 | 0.36 |
| 67 | 8.82 | O 84% | 0.97 | 0.84 | 0.53 | 0.78 |
| 68 | 8.88 | O 91% | 0.38 | 0.28 | −0.16 | 0.17 |
| 69 | 9.13 | O 84% | 0.44 | 0.49 | 0.37 | 0.43 |
| 70 | 9.16 | O 88% | 0.58 | 0.73 | 0.60 | 0.64 |
| 71 | 9.48 | O 86% | 0.53 | 0.42 | 0.43 | 0.46 |
| 72 | 9.56 | O 79% | 0.64 | 0.33 | 1.06 | 0.67 |
| 73 | 9.79 | O 70% | 0.48 | 0.08 | 1.03 | 0.53 |
| 74 | 10.01 | O 95% | 0.83 | 0.47 | 1.27 | 0.86 |
| 75 | 10.17 | O 80% | 0.36 | 0.15 | 0.19 | 0.23 |
| 76 | 10.25 | O 82% | 0.53 | 0.11 | −0.02 | 0.21 |
| 77 | 10.43 | O 77% | 0.15 | 0.27 | 0.10 | 0.17 |
| 78 | 10.50 | O 76% | 0.12 | 0.10 | 0.00 | 0.07 |
| 79 | 10.64 | O 83% | 0.22 | −0.14 | 0.13 | 0.07 |
| 80 | 10.75 | O 79% | 0.58 | −0.14 | 0.26 | 0.23 |
| 81 | 10.81 | O 85% | 0.33 | −0.02 | 0.50 | 0.27 |
| 82 | 10.88 | O 91% | 0.29 | −0.16 | 0.31 | 0.15 |
| 83 | 10.94 | O 89% | 0.04 | 0.38 | 0.03 | 0.15 |
| 84 | 11.21 | O 85% | 0.13 | 0.51 | 0.10 | 0.25 |
| 85 | 11.22 | O 81% | 0.13 | 0.51 | 0.10 | 0.25 |
| 86 | 11.40 | O 75% | 0.15 | 0.34 | 0.02 | 0.17 |
| 87 | 11.51 | O 83% | 0.24 | 0.53 | 0.29 | 0.35 |
| 88 | 11.65 | O 80% | 0.15 | 0.21 | 0.10 | 0.16 |
| 89 | 11.67 | O 84% | 0.53 | 0.08 | 0.05 | 0.22 |
| 90 | 11.77 | O 87% | 0.96 | 0.33 | 0.17 | 0.49 |
| 91 | 11.84 | O 82% | 0.70 | 0.32 | 0.56 | 0.53 |
| 92 | 11.85 | O 84% | 1.05 | 0.64 | 0.67 | 0.79 |
| 93 | 12.11 | O 67% | 0.51 | 0.05 | 0.12 | 0.23 |
| 94 | 12.26 | O 87% | 0.04 | 0.37 | 0.39 | 0.27 |
| 95 | 12.35 | O 70% | 0.64 | 0.65 | 0.62 | 0.63 |
| 96 | 12.40 | O 68% | 0.54 | 0.48 | 0.19 | 0.40 |
| 97 | 12.40 | O 79% | 0.54 | 0.48 | 0.19 | 0.40 |
| 98 | 12.80 | O 79% | 0.90 | 0.73 | 0.69 | 0.78 |
| 99 | 12.99 | O 71% | 1.00 | 0.36 | 0.34 | 0.57 |
| 100 | 13.01 | O 76% | 0.92 | 0.46 | 0.39 | 0.59 |
| 101 | 13.42 | O 87% | 0.86 | 0.60 | 0.94 | 0.80 |
| 102 | 13.57 | O 88% | 0.86 | 0.76 | 1.04 | 0.89 |
| 103 | 13.82 | O 87% | 0.83 | 1.23 | 0.85 | 0.97 |
| 104 | 13.85 | O 86% | 0.91 | 1.20 | 0.92 | 1.01 |
| 105 | 15.09 | O 88% | 2.17 | 0.30 | 0.24 | 0.90 |
| 106 | 15.14 | O 90% | 2.13 | 0.31 | 0.23 | 0.89 |
| 107 | 15.27 | O 90% | 1.64 | 1.00 | 0.62 | 1.09 |
| 108 | 15.28 | O 91% | 1.70 | 1.00 | 0.57 | 1.09 |
| 109 | 15.42 | O 83% | 1.80 | 0.52 | 0.41 | 0.91 |
| 110 | 15.43 | O 82% | 1.80 | 0.52 | 0.41 | 0.91 |
| 111 | 16.49 | O 85% | 0.86 | 1.01 | 0.54 | 0.80 |
| 112 | 16.51 | O 84% | 0.82 | 1.06 | 0.55 | 0.81 |
| 113 | 17.05 | O 83% | 1.36 | 0.63 | 0.42 | 0.80 |
| 114 | 17.07 | O 83% | 1.32 | 0.68 | 0.40 | 0.80 |
| 115 | 22.97 | O 86% | 0.82 | −0.15 | 0.25 | 0.31 |
| 116 | 22.97 | O 86% | 0.82 | −0.15 | 0.25 | 0.31 |
| 117 | 23.34 | O 88% | 1.11 | 0.33 | 0.34 | 0.59 |
| 118 | 23.35 | O 88% | 1.10 | 0.33 | 0.35 | 0.59 |
| 119 | 23.66 | O 88% | 0.71 | −0.17 | 0.19 | 0.24 |
| 120 | 23.67 | O 88% | 0.70 | −0.18 | 0.19 | 0.24 |
| 121 | 24.67 | O 89% | 0.67 | 0.06 | 0.32 | 0.35 |
| 122 | 24.77 | O 89% | 0.50 | 0.30 | 0.17 | 0.33 |
| 123 | 24.82 | O 89% | 0.53 | 0.23 | 0.23 | 0.33 |
| 124 | 25.07 | O 88% | 0.66 | 0.11 | 0.38 | 0.39 |
| 125 | 25.15 | O 87% | 0.72 | 0.34 | 0.36 | 0.47 |
| 126 | 25.28 | O 86% | 0.77 | 0.41 | 0.30 | 0.49 |
| 127 | 25.36 | O 87% | 0.64 | 0.39 | 0.36 | 0.46 |
| 128 | 25.58 | O 89% | 0.64 | 0.25 | 0.40 | 0.43 |
| 129 | 25.85 | O 90% | 0.17 | 0.20 | 0.38 | 0.25 |
| 130 | 26.36 | O 90% | 0.25 | 0.26 | 0.42 | 0.31 |
| 131 | 26.62 | O 88% | 0.57 | 0.23 | 0.49 | 0.43 |
| 132 | 26.70 | O 89% | 0.21 | 0.32 | 0.46 | 0.33 |
| 133 | 26.93 | O 86% | 0.55 | 0.33 | 0.50 | 0.46 |
| 134 | 27.08 | O 89% | 0.19 | 0.18 | 0.37 | 0.24 |
| 135 | 27.22 | O 89% | 0.44 | 0.39 | 0.31 | 0.38 |
| 136 | 27.27 | O 88% | 0.29 | 0.39 | 0.44 | 0.37 |
| 137 | 27.49 | O 89% | 0.24 | 0.42 | 0.40 | 0.35 |
| 138 | 28.05 | O 95% | 0.68 | 0.29 | 0.39 | 0.45 |
| 139 | 28.32 | O 96% | 0.56 | 0.16 | 0.38 | 0.37 |
| 140 | 28.45 | O 97% | 0.24 | 0.03 | 0.29 | 0.19 |
| 141 | 28.64 | O 94% | 0.51 | 0.28 | 0.43 | 0.41 |
| 142 | 29.14 | O 96% | 0.55 | 0.31 | 0.24 | 0.37 |
| 143 | 29.42 | O 97% | 0.44 | 0.35 | 0.46 | 0.42 |
| 144 | 29.56 | O 91% | 0.37 | 0.44 | 0.56 | 0.45 |
| 145 | 29.71 | O 93% | 0.42 | 0.33 | 0.47 | 0.40 |
| 146 | 30.31 | O 91% | 0.33 | 0.34 | 0.51 | 0.39 |
| 147 | 30.34 | O 96% | 0.48 | 0.08 | 0.09 | 0.21 |
| 148 | 30.53 | O 91% | 0.44 | 0.22 | 0.30 | 0.32 |
| 149 | 31.35 | O 95% | 0.84 | 0.32 | 0.23 | 0.46 |
| 150 | 31.52 | O 93% | 0.81 | 0.30 | 0.21 | 0.44 |

Over the whole mesh, with the branches numbered by frequency at each wave vector:

| Branch | Range (THz) | Mean γ | Its standard deviation | Heat capacity at 300 K (k) | Mostly |
| --- | --- | --- | --- | --- | --- |
| 1 | 0.12 to 1.98 | 1.13 | 1.04 | 0.995 | W 40% |
| 2 | 0.44 to 2.03 | 0.99 | 0.41 | 0.995 | W 41% |
| 3 | 0.58 to 2.14 | 1.04 | 0.50 | 0.993 | W 42% |
| 4 | 1.09 to 2.23 | 0.98 | 0.52 | 0.992 | W 44% |
| 5 | 1.19 to 2.35 | 0.83 | 0.68 | 0.991 | W 42% |
| 6 | 1.75 to 2.45 | 0.96 | 0.52 | 0.990 | W 43% |
| 7 | 2.01 to 2.53 | 0.66 | 0.34 | 0.989 | W 44% |
| 8 | 2.11 to 2.61 | 0.79 | 0.35 | 0.988 | W 44% |
| 9 | 2.24 to 2.69 | 0.78 | 0.42 | 0.987 | W 44% |
| 10 | 2.31 to 2.74 | 0.67 | 0.38 | 0.986 | W 45% |
| 11 | 2.39 to 2.87 | 0.78 | 0.46 | 0.985 | W 43% |
| 12 | 2.44 to 2.98 | 0.83 | 0.42 | 0.984 | W 40% |
| 13 | 2.60 to 3.11 | 1.05 | 0.39 | 0.983 | W 35% |
| 14 | 2.66 to 3.16 | 1.20 | 0.38 | 0.981 | W 35% |
| 15 | 2.76 to 3.25 | 1.14 | 0.46 | 0.980 | W 36% |
| 16 | 2.81 to 3.34 | 1.24 | 0.41 | 0.979 | W 37% |
| 17 | 2.95 to 3.43 | 1.26 | 0.38 | 0.978 | W 40% |
| 18 | 2.98 to 3.54 | 1.31 | 0.33 | 0.976 | W 36% |
| 19 | 3.20 to 3.62 | 1.30 | 0.22 | 0.975 | W 35% |
| 20 | 3.39 to 3.69 | 1.40 | 0.28 | 0.974 | O 33% |
| 21 | 3.54 to 3.79 | 1.28 | 0.45 | 0.972 | W 33% |
| 22 | 3.63 to 3.89 | 1.38 | 0.39 | 0.970 | O 35% |
| 23 | 3.72 to 3.95 | 1.42 | 0.33 | 0.969 | O 35% |
| 24 | 3.84 to 4.03 | 1.23 | 0.33 | 0.967 | O 40% |
| 25 | 3.93 to 4.17 | 1.15 | 0.26 | 0.966 | O 43% |
| 26 | 4.05 to 4.27 | 0.99 | 0.33 | 0.964 | O 41% |
| 27 | 4.17 to 4.41 | 0.96 | 0.23 | 0.962 | O 46% |
| 28 | 4.26 to 4.46 | 0.99 | 0.22 | 0.961 | O 46% |
| 29 | 4.34 to 4.56 | 1.14 | 0.23 | 0.959 | O 45% |
| 30 | 4.40 to 4.63 | 1.14 | 0.19 | 0.958 | O 44% |
| 31 | 4.47 to 4.77 | 1.14 | 0.34 | 0.956 | O 46% |
| 32 | 4.59 to 4.86 | 0.87 | 0.34 | 0.954 | O 50% |
| 33 | 4.66 to 4.91 | 0.81 | 0.26 | 0.953 | O 52% |
| 34 | 4.75 to 4.98 | 0.89 | 0.31 | 0.951 | O 53% |
| 35 | 4.86 to 5.17 | 0.61 | 0.24 | 0.948 | O 60% |
| 36 | 4.98 to 5.28 | 0.60 | 0.20 | 0.945 | O 60% |
| 37 | 5.09 to 5.37 | 0.52 | 0.18 | 0.943 | O 61% |
| 38 | 5.15 to 5.47 | 0.42 | 0.18 | 0.941 | O 63% |
| 39 | 5.39 to 5.69 | 0.53 | 0.20 | 0.937 | O 71% |
| 40 | 5.52 to 5.82 | 0.63 | 0.18 | 0.934 | O 69% |
| 41 | 5.68 to 5.93 | 0.34 | 0.16 | 0.931 | O 69% |
| 42 | 5.75 to 5.99 | 0.53 | 0.25 | 0.929 | O 68% |
| 43 | 6.01 to 6.32 | 0.41 | 0.22 | 0.923 | O 75% |
| 44 | 6.12 to 6.40 | 0.55 | 0.12 | 0.921 | O 74% |
| 45 | 6.32 to 6.49 | 0.46 | 0.12 | 0.917 | O 71% |
| 46 | 6.41 to 6.66 | 0.43 | 0.12 | 0.914 | O 70% |
| 47 | 6.57 to 6.79 | 0.38 | 0.09 | 0.910 | O 70% |
| 48 | 6.70 to 6.92 | 0.40 | 0.13 | 0.907 | O 71% |
| 49 | 6.77 to 7.04 | 0.54 | 0.14 | 0.904 | O 67% |
| 50 | 6.92 to 7.18 | 0.47 | 0.13 | 0.900 | O 70% |
| 51 | 6.98 to 7.38 | 0.36 | 0.14 | 0.896 | O 81% |
| 52 | 7.11 to 7.48 | 0.34 | 0.14 | 0.893 | O 83% |
| 53 | 7.26 to 7.57 | 0.27 | 0.17 | 0.889 | O 81% |
| 54 | 7.30 to 7.66 | 0.30 | 0.08 | 0.887 | O 82% |
| 55 | 7.47 to 7.74 | 0.26 | 0.13 | 0.884 | O 84% |
| 56 | 7.61 to 7.83 | 0.21 | 0.10 | 0.881 | O 85% |
| 57 | 7.76 to 7.93 | 0.23 | 0.14 | 0.879 | O 86% |
| 58 | 7.83 to 8.00 | 0.30 | 0.09 | 0.876 | O 86% |
| 59 | 7.94 to 8.10 | 0.32 | 0.08 | 0.873 | O 88% |
| 60 | 8.03 to 8.25 | 0.35 | 0.09 | 0.870 | O 87% |
| 61 | 8.13 to 8.47 | 0.26 | 0.10 | 0.865 | O 83% |
| 62 | 8.25 to 8.57 | 0.28 | 0.14 | 0.862 | O 82% |
| 63 | 8.31 to 8.67 | 0.23 | 0.09 | 0.858 | O 78% |
| 64 | 8.40 to 8.79 | 0.29 | 0.09 | 0.855 | O 80% |
| 65 | 8.53 to 8.98 | 0.40 | 0.10 | 0.851 | O 78% |
| 66 | 8.57 to 9.07 | 0.38 | 0.13 | 0.848 | O 77% |
| 67 | 8.63 to 9.26 | 0.41 | 0.11 | 0.844 | O 82% |
| 68 | 8.77 to 9.42 | 0.44 | 0.13 | 0.840 | O 82% |
| 69 | 9.06 to 9.51 | 0.38 | 0.11 | 0.835 | O 81% |
| 70 | 9.12 to 9.60 | 0.43 | 0.08 | 0.831 | O 81% |
| 71 | 9.41 to 9.70 | 0.47 | 0.09 | 0.825 | O 81% |
| 72 | 9.55 to 9.80 | 0.47 | 0.11 | 0.822 | O 81% |
| 73 | 9.71 to 10.09 | 0.52 | 0.13 | 0.817 | O 84% |
| 74 | 9.90 to 10.13 | 0.47 | 0.14 | 0.812 | O 81% |
| 75 | 10.01 to 10.20 | 0.28 | 0.14 | 0.808 | O 82% |
| 76 | 10.14 to 10.34 | 0.27 | 0.11 | 0.804 | O 80% |
| 77 | 10.23 to 10.45 | 0.28 | 0.10 | 0.801 | O 82% |
| 78 | 10.31 to 10.51 | 0.23 | 0.10 | 0.798 | O 83% |
| 79 | 10.43 to 10.79 | 0.18 | 0.09 | 0.791 | O 82% |
| 80 | 10.55 to 10.86 | 0.23 | 0.06 | 0.788 | O 79% |
| 81 | 10.69 to 10.93 | 0.26 | 0.08 | 0.784 | O 81% |
| 82 | 10.76 to 11.00 | 0.26 | 0.08 | 0.782 | O 82% |
| 83 | 10.80 to 11.11 | 0.29 | 0.09 | 0.779 | O 82% |
| 84 | 10.90 to 11.22 | 0.29 | 0.08 | 0.776 | O 83% |
| 85 | 10.99 to 11.30 | 0.26 | 0.07 | 0.773 | O 82% |
| 86 | 11.04 to 11.39 | 0.26 | 0.11 | 0.770 | O 79% |
| 87 | 11.16 to 11.60 | 0.24 | 0.05 | 0.764 | O 82% |
| 88 | 11.27 to 11.65 | 0.27 | 0.06 | 0.762 | O 82% |
| 89 | 11.46 to 11.67 | 0.29 | 0.08 | 0.758 | O 85% |
| 90 | 11.52 to 11.83 | 0.34 | 0.10 | 0.755 | O 84% |
| 91 | 11.57 to 11.90 | 0.34 | 0.11 | 0.751 | O 83% |
| 92 | 11.74 to 12.01 | 0.34 | 0.10 | 0.747 | O 81% |
| 93 | 11.87 to 12.17 | 0.32 | 0.06 | 0.742 | O 78% |
| 94 | 11.99 to 12.26 | 0.35 | 0.10 | 0.738 | O 80% |
| 95 | 12.11 to 12.40 | 0.50 | 0.13 | 0.733 | O 82% |
| 96 | 12.17 to 12.52 | 0.38 | 0.07 | 0.729 | O 84% |
| 97 | 12.41 to 12.68 | 0.79 | 0.15 | 0.722 | O 82% |
| 98 | 12.65 to 12.86 | 0.89 | 0.07 | 0.716 | O 79% |
| 99 | 12.89 to 13.18 | 0.69 | 0.07 | 0.706 | O 82% |
| 100 | 13.02 to 13.23 | 0.66 | 0.07 | 0.702 | O 83% |
| 101 | 13.31 to 13.55 | 0.83 | 0.02 | 0.691 | O 84% |
| 102 | 13.51 to 13.65 | 0.84 | 0.03 | 0.684 | O 82% |
| 103 | 13.75 to 14.03 | 0.83 | 0.05 | 0.673 | O 87% |
| 104 | 13.83 to 14.06 | 0.83 | 0.06 | 0.671 | O 88% |
| 105 | 15.06 to 15.22 | 1.02 | 0.05 | 0.628 | O 93% |
| 106 | 15.14 to 15.25 | 1.03 | 0.06 | 0.626 | O 92% |
| 107 | 15.23 to 15.45 | 1.03 | 0.06 | 0.620 | O 84% |
| 108 | 15.29 to 15.50 | 0.94 | 0.09 | 0.616 | O 84% |
| 109 | 15.43 to 15.73 | 0.84 | 0.06 | 0.608 | O 86% |
| 110 | 15.49 to 15.93 | 0.78 | 0.05 | 0.604 | O 85% |
| 111 | 16.50 to 16.99 | 0.84 | 0.02 | 0.568 | O 83% |
| 112 | 16.53 to 17.03 | 0.79 | 0.02 | 0.564 | O 83% |
| 113 | 17.06 to 17.43 | 0.80 | 0.02 | 0.551 | O 83% |
| 114 | 17.09 to 17.70 | 0.79 | 0.04 | 0.547 | O 83% |
| 115 | 22.93 to 23.05 | 0.24 | 0.03 | 0.359 | O 86% |
| 116 | 22.99 to 23.10 | 0.24 | 0.04 | 0.358 | O 85% |
| 117 | 23.36 to 23.97 | 0.56 | 0.02 | 0.340 | O 88% |
| 118 | 23.39 to 24.07 | 0.55 | 0.02 | 0.338 | O 88% |
| 119 | 23.69 to 24.37 | 0.37 | 0.07 | 0.329 | O 88% |
| 120 | 23.72 to 24.50 | 0.39 | 0.07 | 0.325 | O 88% |
| 121 | 24.61 to 24.99 | 0.35 | 0.01 | 0.308 | O 88% |
| 122 | 24.69 to 25.04 | 0.35 | 0.02 | 0.306 | O 88% |
| 123 | 24.86 to 25.35 | 0.38 | 0.03 | 0.302 | O 89% |
| 124 | 25.04 to 25.45 | 0.41 | 0.03 | 0.298 | O 89% |
| 125 | 25.16 to 25.60 | 0.43 | 0.04 | 0.295 | O 89% |
| 126 | 25.28 to 25.75 | 0.39 | 0.06 | 0.290 | O 88% |
| 127 | 25.39 to 26.09 | 0.33 | 0.05 | 0.284 | O 89% |
| 128 | 25.63 to 26.20 | 0.32 | 0.03 | 0.279 | O 89% |
| 129 | 25.90 to 26.37 | 0.31 | 0.04 | 0.274 | O 89% |
| 130 | 26.24 to 26.55 | 0.38 | 0.05 | 0.268 | O 89% |
| 131 | 26.47 to 26.74 | 0.38 | 0.04 | 0.265 | O 89% |
| 132 | 26.59 to 26.84 | 0.33 | 0.04 | 0.262 | O 89% |
| 133 | 26.85 to 27.05 | 0.39 | 0.03 | 0.256 | O 87% |
| 134 | 27.03 to 27.21 | 0.36 | 0.03 | 0.252 | O 88% |
| 135 | 27.21 to 27.39 | 0.36 | 0.03 | 0.248 | O 88% |
| 136 | 27.32 to 27.44 | 0.38 | 0.02 | 0.246 | O 89% |
| 137 | 27.51 to 28.10 | 0.39 | 0.03 | 0.234 | O 94% |
| 138 | 27.96 to 28.35 | 0.39 | 0.04 | 0.229 | O 95% |
| 139 | 28.31 to 28.64 | 0.32 | 0.05 | 0.223 | O 95% |
| 140 | 28.43 to 28.73 | 0.29 | 0.03 | 0.220 | O 95% |
| 141 | 28.62 to 28.97 | 0.29 | 0.04 | 0.216 | O 96% |
| 142 | 29.12 to 29.32 | 0.44 | 0.03 | 0.208 | O 93% |
| 143 | 29.33 to 29.72 | 0.43 | 0.03 | 0.202 | O 92% |
| 144 | 29.58 to 30.01 | 0.37 | 0.03 | 0.196 | O 94% |
| 145 | 29.72 to 30.07 | 0.40 | 0.02 | 0.193 | O 93% |
| 146 | 30.07 to 30.32 | 0.42 | 0.02 | 0.189 | O 91% |
| 147 | 30.36 to 30.68 | 0.23 | 0.03 | 0.183 | O 93% |
| 148 | 30.51 to 30.78 | 0.26 | 0.03 | 0.180 | O 92% |
| 149 | 31.24 to 31.51 | 0.47 | 0.01 | 0.168 | O 94% |
| 150 | 31.38 to 31.96 | 0.51 | 0.04 | 0.165 | O 93% |

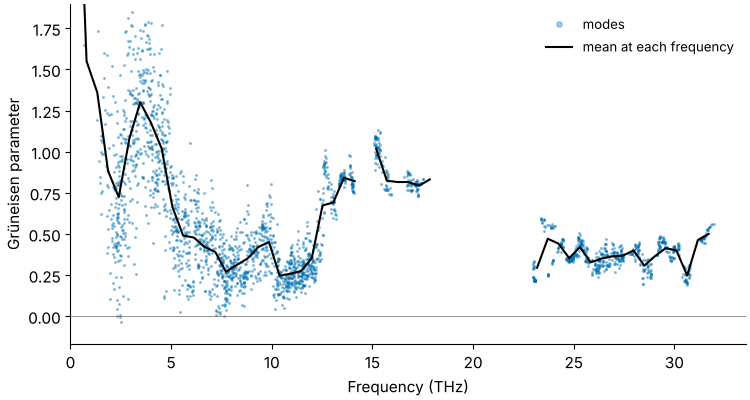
The volume Grüneisen parameters of 2,500 modes of S2 picked at random from the mesh, of which 15 lie outside the plot. A positive one softens as the crystal swells. Modes with a negative one hold 0.4% of the heat capacity at 300 K.

#### Expansion to first order

Warming at a fixed cell builds up a thermal pressure, positive in compression, whose slope with temperature is Σ c·γᵢ/V over the modes, where c is a mode's heat capacity. Letting the cell yield turns that into α = S·Σ c·γ/V. At 300 K, Cv = 2.1255 k per atom and V = 13.123 Å³ per atom, so Cv/V = 2.2362 MPa/K.

| Direction | γ, weighted by heat capacity | Thermal pressure's slope (MPa/K) | α (10⁻⁶/K) |
| --- | --- | --- | --- |
| xx | 0.540 | 1.209 | 2.83 |
| yy | 0.831 | 1.857 | 11.28 |
| zz | 0.530 | 1.185 | 4.38 |
| yz | 0.000 | 0.000 | 0.00 |
| xz | −0.031 | −0.070 | −3.15 |
| xy | 0.000 | 0.000 | 0.00 |

The first three add up to a volume coefficient of 18.5×10⁻⁶/K, and the shears are engineering strains. The tensor's principal values are 1.8, 5.4, 11.3×10⁻⁶/K. Zero-point motion alone swells the static cell by 0.55% in volume. The heat capacity at constant pressure adds T·V·α·C·α, which is 0.0085 k per atom at 300 K.

| T (K) | γ = αBV/Cv | α along a (10⁻⁶/K) | along b | along c | α volume | Volume over the static one (%) | Cp (J/(K mol of atoms)) |
| --- | --- | --- | --- | --- | --- | --- | --- |
| 30 | 1.139 | −0.15 | 1.70 | 0.61 | 2.16 | 0.552 | 1.180 |
| 40 | 1.101 | −0.18 | 2.96 | 0.98 | 3.75 | 0.555 | 2.120 |
| 50 | 1.058 | −0.17 | 4.13 | 1.32 | 5.28 | 0.559 | 3.106 |
| 75 | 0.938 | 0.03 | 6.32 | 1.99 | 8.34 | 0.576 | 5.537 |
| 100 | 0.845 | 0.35 | 7.72 | 2.49 | 10.55 | 0.600 | 7.784 |
| 125 | 0.784 | 0.72 | 8.67 | 2.88 | 12.27 | 0.629 | 9.753 |
| 150 | 0.745 | 1.09 | 9.37 | 3.20 | 13.66 | 0.661 | 11.434 |
| 200 | 0.698 | 1.78 | 10.30 | 3.70 | 15.78 | 0.735 | 14.106 |
| 250 | 0.670 | 2.36 | 10.89 | 4.08 | 17.32 | 0.818 | 16.143 |
| 300 | 0.651 | 2.83 | 11.28 | 4.39 | 18.49 | 0.908 | 17.743 |
| 350 | 0.637 | 3.20 | 11.56 | 4.63 | 19.38 | 1.003 | 19.012 |
| 400 | 0.627 | 3.49 | 11.76 | 4.82 | 20.07 | 1.101 | 20.023 |
| 450 | 0.619 | 3.72 | 11.91 | 4.98 | 20.61 | 1.203 | 20.831 |
| 500 | 0.614 | 3.90 | 12.03 | 5.11 | 21.03 | 1.307 | 21.482 |
| 600 | 0.605 | 4.17 | 12.20 | 5.29 | 21.65 | 1.521 | 22.447 |
| 700 | 0.600 | 4.35 | 12.30 | 5.42 | 22.06 | 1.739 | 23.109 |
| 800 | 0.596 | 4.47 | 12.38 | 5.51 | 22.35 | 1.962 | 23.583 |
| 900 | 0.594 | 4.56 | 12.43 | 5.57 | 22.55 | 2.186 | 23.936 |
| 1000 | 0.592 | 4.63 | 12.47 | 5.62 | 22.71 | 2.413 | 24.206 |

Under 30 K the mesh is too coarse for the few modes that count.

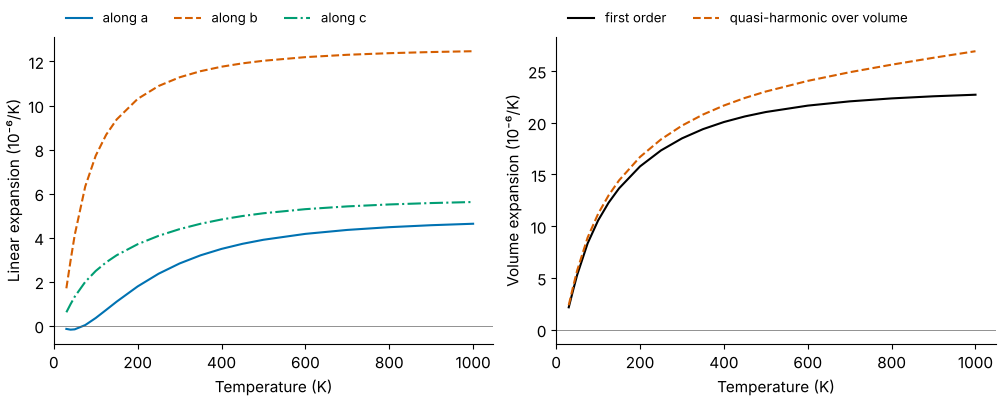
The coefficients of thermal expansion of S2, along the conventional cell's axes to first order (left) and of its volume (right). The quasi-harmonic curve ends where its least free energy leaves the volumes in the fit, or at 1,000 K.

#### The quasi-harmonic approximation over volume

At each of these volumes the cell's shape and the atoms were relaxed in the static potential, and the phonons were calculated again. Energies are in meV per atom, the static one being measured from the static minimum.

| Change (%) | Volume (Å³/atom) | Static energy | Static pressure (GPa) | Lowest mode (THz) | Mean (THz) | Phonons' free energy at 0 K | 300 K | 600 K | 900 K | In the fit |
| --- | --- | --- | --- | --- | --- | --- | --- | --- | --- | --- |
| −3.5 | 12.664 | 4.23 | 3.051 | 0.14 | 12.882 | 79.91 | 52.99 | −28.43 | −145.15 | yes |
| −2.0 | 12.861 | 1.34 | 1.672 | 0.13 | 12.791 | 79.35 | 52.14 | −29.82 | −147.13 | yes |
| −1.0 | 12.992 | 0.33 | 0.810 | 0.12 | 12.732 | 78.98 | 51.55 | −30.79 | −148.52 | yes |
| 0.0 | 13.123 | 0.00 | 0.000 | 0.11 | 12.669 | 78.60 | 50.88 | −31.94 | −150.18 | yes |
| 1.0 | 13.254 | 0.32 | −0.767 | 0.10 | 12.617 | 78.27 | 50.36 | −32.78 | −151.39 | yes |
| 2.0 | 13.385 | 1.24 | −1.485 | 0.07 | 12.562 | 77.93 | 49.78 | −33.76 | −152.80 | yes |
| 3.5 | 13.582 | 3.68 | −2.468 | 0.06 | 12.483 | 77.44 | 48.90 | −35.28 | −154.99 | yes |
| 5.0 | 13.779 | 7.26 | −3.324 | 0.05i | 12.409 | 76.98 | 48.02 | −36.80 | −157.20 | no |
| 7.0 | 14.042 | 13.47 | −4.206 | 0.07i | 12.323 | 76.45 | 46.88 | −38.83 | −160.16 | no |
| 9.5 | 14.370 | 22.82 | −4.848 | 0.13i | 12.239 | 75.92 | 45.53 | −41.31 | −163.81 | no |

Modes that are imaginary or under 0.1 THz are left out of the sums, and take their entropy with them. So the fit uses the longest run of volumes round the static one in which a real lowest mode keeps a third of its frequency, the share that is left out changes by under 0.05%, the cell relaxed, and the results lie on smooth curves.

The static energy is fitted by a third-order Birch–Murnaghan curve, which gives the calculated pressures within 0.02 GPa, and the phonons' free energy by a parabola, which misses it at 300 K by at most 0.061 meV per atom. Their sum F is least at the equilibrium volume. There B = V·∂²F/∂V², α = (∂s/∂V)/B with s the entropy, and Cp = Cv + T·V·B·α².

| T (K) | Volume (Å³/atom) | B (GPa) | α volume (10⁻⁶/K) | The same to first order | Cp (J/(K mol of atoms)) |
| --- | --- | --- | --- | --- | --- |
| 0 | 13.1949 | 77.7 | 0.0 | 0.0 | 0.000 |
| 50 | 13.1963 | 77.5 | 5.7 | 5.3 | 3.122 |
| 75 | 13.1988 | 77.3 | 8.9 | 8.3 | 5.556 |
| 100 | 13.2020 | 77.1 | 11.2 | 10.6 | 7.805 |
| 125 | 13.2061 | 76.9 | 13.0 | 12.3 | 9.776 |
| 150 | 13.2107 | 76.6 | 14.4 | 13.7 | 11.459 |
| 200 | 13.2211 | 76.1 | 16.7 | 15.8 | 14.133 |
| 250 | 13.2326 | 75.7 | 18.4 | 17.3 | 16.173 |
| 300 | 13.2452 | 75.1 | 19.7 | 18.5 | 17.775 |
| 350 | 13.2587 | 74.6 | 20.8 | 19.4 | 19.046 |
| 400 | 13.2727 | 74.1 | 21.7 | 20.1 | 20.057 |
| 450 | 13.2874 | 73.6 | 22.4 | 20.6 | 20.867 |
| 500 | 13.3024 | 73.1 | 23.0 | 21.0 | 21.520 |
| 600 | 13.3338 | 72.0 | 24.0 | 21.7 | 22.488 |
| 700 | 13.3664 | 70.9 | 24.9 | 22.1 | 23.156 |
| 800 | 13.4002 | 69.8 | 25.6 | 22.3 | 23.638 |
| 900 | 13.4351 | 68.7 | 26.3 | 22.6 | 24.000 |
| 1000 | 13.4709 | 67.6 | 26.9 | 22.7 | 24.283 |

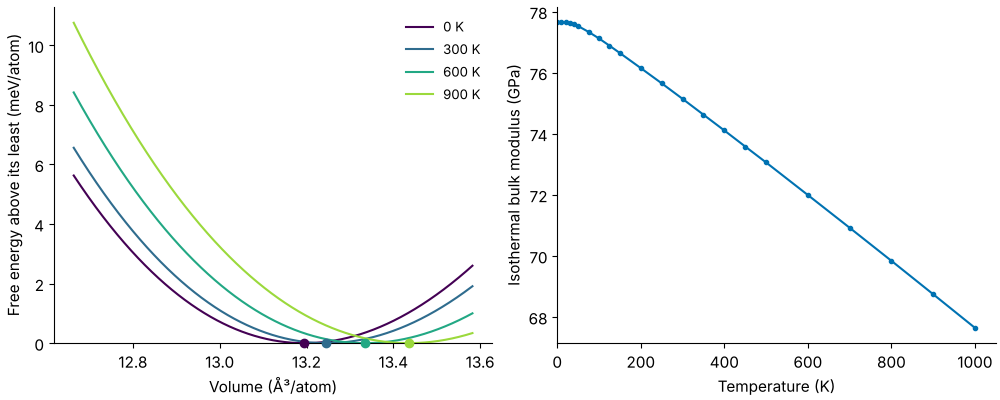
The fitted quasi-harmonic free energy of S2 against volume, each curve measured from its own lowest value, with a dot on each minimum that lies inside the range (left). The bulk modulus is the curvature at the minimum (right).

#### Error bars

The first-order calculation was repeated with a supercell of 1400 atoms, a mesh of 8×6×2 and strains of ±1.0%. Its lowest mode is 0.41 THz. At 300 K the two runs give the following.

| Run | α along a (10⁻⁶/K) | along b | along c | α volume | γ = αBV/Cv | Static B (GPa) | Cp (J/(K mol of atoms)) | Entropy (J/(K mol of atoms)) |
| --- | --- | --- | --- | --- | --- | --- | --- | --- |
| Main | 2.83 | 11.28 | 4.39 | 18.49 | 0.65 | 78.74 | 17.74 | 19.09 |
| Repeated | 3.03 | 11.11 | 4.44 | 18.58 | 0.65 | 78.75 | 17.74 | 19.10 |

The fit over volume was repeated without an outer volume.

| Fit | B (GPa) | α volume (10⁻⁶/K) |
| --- | --- | --- |
| All volumes | 75.14 | 19.72 |
| Without the smallest | 75.97 | 19.57 |
| Without the largest | 75.55 | 19.45 |

| Value | Source | Arithmetic | Change |
| --- | --- | --- | --- |
| Volume expansion, first order (10⁻⁶/K) | supercell, mesh and strain | 18.58 − 18.49 | 0.09 |
| Volume expansion, first order (10⁻⁶/K) | the two theories | 19.72 − 18.49 | 1.23 |
| Volume expansion, quasi-harmonic over volume (10⁻⁶/K) | the two theories | 18.49 − 19.72 | −1.23 |
| Volume expansion, quasi-harmonic over volume (10⁻⁶/K) | the fit's range | 19.45 − 19.72 | −0.27 |
| Grüneisen parameter, αBV/Cv | supercell, mesh and strain | 0.65 − 0.65 | 0.00 |
| Grüneisen parameter, αBV/Cv | the two theories | 1.23 × 0.0352, which is BV/Cv in 10⁶ K | 0.04 |
| Cp (J/(K mol of atoms)) | supercell, mesh and strain | 17.74 − 17.74 | 0.00 |
| Cp (J/(K mol of atoms)) | the expansion's bar | 2 × 1.23/18.49 × 0.07, which is Cp − Cv | 0.01 |
| Vibrational entropy (J/(K mol of atoms)) | supercell, mesh and strain | 19.10 − 19.09 | 0.01 |
| Static bulk modulus (GPa) | supercell, mesh and strain | 78.75 − 78.74 | 0.01 |
| Bulk modulus, quasi-harmonic over volume (GPa) | the fit's range | 75.97 − 75.14 | 0.83 |

A value's bar is the root of the sum of the squares of its changes, and at least one in the last place that is printed.

### The polymorph's values

| At 300 K | Value | Error bar | The bar covers |
| --- | --- | --- | --- |
| Volume expansion, first order (10⁻⁶/K) | 18.5 | ±1.2 | supercell, mesh and strain; the two theories |
| Volume expansion, quasi-harmonic over volume (10⁻⁶/K) | 19.7 | ±1.3 | the two theories; the fit's range |
| Grüneisen parameter, αBV/Cv | 0.65 | ±0.04 | supercell, mesh and strain; the two theories |
| Cp (J/(K mol of atoms)) | 17.74 | ±0.01 | supercell, mesh and strain; the expansion's bar |
| Vibrational entropy (J/(K mol of atoms)) | 19.09 | ±0.01 | supercell, mesh and strain |
| Static bulk modulus (GPa) | 78.7 | ±0.1 | supercell, mesh and strain |
| Bulk modulus, quasi-harmonic over volume (GPa) | 75.1 | ±0.8 | the fit's range |
| Cp (J/(g K)) | 0.365 | ±0.001 | supercell, mesh and strain; the expansion's bar |
| Debye temperature of the hot limit, from the mean square frequency (K) | 961 | not calculated | nothing |

The linear expansion of S2 at 300 K, to first order and in 10⁻⁶/K, is:

| Run | Along a | Along b | Along c | Least principal value | Middle | Greatest |
| --- | --- | --- | --- | --- | --- | --- |
| Main | 2.8 | 11.3 | 4.4 | 1.8 | 5.4 | 11.3 |
| Repeated with other settings | 3.0 | 11.1 | 4.4 | 2.1 | 5.3 | 11.1 |

No bar covers anharmonicity beyond the quasi-harmonic level or the functional's error. With the force constants interpolated between the supercell's own wave vectors, S2 has imaginary modes down to 0.21i THz, which are left out of any sum that meets them. At q = (−1/21, 1/21, −1/7) in the conventional cell's reciprocal axes, interpolation gives 0.21i THz, and a supercell that holds that wave vector gives 0.34 THz. So that mode is an artefact of the interpolation. The potential has no spins, so magnetic order, its heat capacity and its coupling to the lattice are left out. No separate long-range electric term is added to the phonons, so the splitting of longitudinal from transverse optical modes is missing at Γ and rough near it. Values above room temperature assume that the phase survives.

## Thermal conductivity of the lattice of polymorph S2

The phonons here are calculated in the learned interatomic potential that was used for the structure search.

Phonons carry heat in two ways. Each mode travels as a particle until it is scattered, which gives κ = Σ c·v·v·τ/V from its heat capacity c, group velocity v and lifetime τ. Where branches lie closer together than their widths, heat also passes between them like a wave. That second part, the coherence, comes from the terms of the Green–Kubo formula that join two different branches at one wave vector, each weighted by a Lorentzian of their difference in frequency with the sum of their widths. It is negligible in simple crystals, but its share grows with temperature, and it can dominate in large or soft cells. Both need the modes' widths, and so the cubic part of the energy.

### Polymorph S2

The structure (50 atoms in the primitive cell) is at rest in the potential, and its harmonic constants come from a supercell of 3350 atoms.

#### How anharmonic it is

Six supercells were drawn at each temperature from the harmonic phonons' own distribution of displacements, with zero-point motion and without modes under 0.3 THz. The measure is the rms of the force that the harmonic constants miss, over the rms of the whole force. The test's supercell is smaller than the phonons', and has harmonic constants of its own. Perturbation theory is taken here to be rough where that passes 0.4.

| T (K) | All atoms | O | As | Eu | W |
| --- | --- | --- | --- | --- | --- |
| 100 | 0.162 | 0.154 | 0.177 | 0.155 | 0.168 |
| 300 | 0.198 | 0.190 | 0.211 | 0.220 | 0.204 |
| 600 | 0.279 | 0.285 | 0.276 | 0.272 | 0.271 |

#### Third-order force constants

Each atom of the primitive cell was moved by ±0.03 Å along each axis, together with each atom within 5.03 Å of it, in a supercell of 200 atoms. That took 75,816 supercells. From the force F on a third atom, Φ = −[F(+,+) − F(+,−) − F(−,+) + F(−,−)]/(4h²), where h is the step. The constants were kept for the 43,466 ordered sets of three atoms, the first in the primitive cell, that all lie within that range of one another. They should not depend on the order of the three, and averaging over the orders changed them by 0.23%. They should also sum to zero over any one atom, since moving the whole crystal costs nothing. The cut-off breaks that rule slightly, and restoring it changed them by 1.10%.

#### Widths

A mode decays into two others, or merges with one, at a rate given by the golden rule, and its width is that rate over 2π. The sum runs over a mesh of 108 wave vectors, of which 38 are distinct, with tetrahedra for the conservation of energy. Natural isotopes add a width that doesn't depend on temperature. Widths here are full widths in THz, and a lifetime is τ = 1/(2π × width). These are the optical modes at Γ. The rule fails for a mode that is wider than its frequency, and overstates the isotopes' width in a flat branch. No separate long-range electric term is added to the phonons, so the splitting of longitudinal from transverse optical modes is missing at Γ and rough near it.

| Mode | THz | Width at 100 K | 300 K | 600 K | From isotopes | Lifetime at 300 K (ps) |
| --- | --- | --- | --- | --- | --- | --- |
| 4 | 1.19 | 0.0043 | 0.0170 | 0.0352 | 0.0000 | 9.37 |
| 5 | 1.31 | 0.0065 | 0.0243 | 0.0499 | 0.0000 | 6.56 |
| 6 | 1.90 | 0.0064 | 0.0273 | 0.0575 | 0.0001 | 5.83 |
| 7 | 1.99 | 0.0064 | 0.0283 | 0.0601 | 0.0000 | 5.61 |
| 8 | 2.19 | 0.0099 | 0.0430 | 0.0910 | 0.0000 | 3.70 |
| 9 | 2.27 | 0.0042 | 0.0173 | 0.0364 | 0.0001 | 9.13 |
| 10 | 2.30 | 0.0056 | 0.0260 | 0.0552 | 0.0001 | 6.11 |
| 11 | 2.42 | 0.0040 | 0.0183 | 0.0390 | 0.0001 | 8.62 |
| 12 | 2.46 | 0.0054 | 0.0240 | 0.0512 | 0.0001 | 6.60 |
| 13 | 2.63 | 0.0139 | 0.0633 | 0.1349 | 0.0001 | 2.51 |
| 14 | 2.64 | 0.0050 | 0.0229 | 0.0491 | 0.0002 | 6.89 |
| 15 | 2.75 | 0.0170 | 0.0802 | 0.1715 | 0.0000 | 1.98 |
| 16 | 2.76 | 0.0119 | 0.0485 | 0.1011 | 0.0002 | 3.27 |
| 17 | 2.95 | 0.0090 | 0.0388 | 0.0817 | 0.0002 | 4.09 |
| 18 | 3.10 | 0.0107 | 0.0471 | 0.0995 | 0.0002 | 3.37 |
| 19 | 3.16 | 0.0103 | 0.0447 | 0.0946 | 0.0002 | 3.54 |
| 20 | 3.54 | 0.0112 | 0.0456 | 0.0957 | 0.0001 | 3.48 |
| 21 | 3.62 | 0.0102 | 0.0440 | 0.0938 | 0.0005 | 3.58 |
| 22 | 3.71 | 0.0228 | 0.0849 | 0.1757 | 0.0004 | 1.87 |
| 23 | 3.82 | 0.0114 | 0.0484 | 0.1024 | 0.0001 | 3.28 |
| 24 | 3.96 | 0.0181 | 0.0740 | 0.1554 | 0.0003 | 2.14 |
| 25 | 4.10 | 0.0160 | 0.0695 | 0.1479 | 0.0001 | 2.29 |
| 26 | 4.13 | 0.0118 | 0.0491 | 0.1033 | 0.0003 | 3.22 |
| 27 | 4.25 | 0.0208 | 0.0848 | 0.1792 | 0.0002 | 1.87 |
| 28 | 4.40 | 0.0271 | 0.0974 | 0.2017 | 0.0003 | 1.63 |
| 29 | 4.48 | 0.0243 | 0.0899 | 0.1872 | 0.0002 | 1.77 |
| 30 | 4.55 | 0.0135 | 0.0545 | 0.1149 | 0.0009 | 2.87 |
| 31 | 4.65 | 0.0152 | 0.0662 | 0.1409 | 0.0003 | 2.39 |
| 32 | 4.66 | 0.0175 | 0.0714 | 0.1506 | 0.0001 | 2.22 |
| 33 | 4.81 | 0.0226 | 0.0916 | 0.1930 | 0.0001 | 1.74 |
| 34 | 4.92 | 0.0278 | 0.1080 | 0.2268 | 0.0001 | 1.47 |
| 35 | 5.07 | 0.0271 | 0.1091 | 0.2295 | 0.0002 | 1.46 |
| 36 | 5.14 | 0.0280 | 0.0972 | 0.2004 | 0.0002 | 1.63 |
| 37 | 5.31 | 0.0280 | 0.1125 | 0.2363 | 0.0004 | 1.41 |
| 38 | 5.33 | 0.0316 | 0.1244 | 0.2609 | 0.0005 | 1.27 |
| 39 | 5.55 | 0.0306 | 0.1109 | 0.2298 | 0.0002 | 1.43 |
| 40 | 5.58 | 0.0245 | 0.0871 | 0.1803 | 0.0001 | 1.83 |
| 41 | 5.77 | 0.0363 | 0.1297 | 0.2693 | 0.0003 | 1.22 |
| 42 | 5.87 | 0.0218 | 0.0848 | 0.1782 | 0.0004 | 1.87 |
| 43 | 6.29 | 0.0307 | 0.1172 | 0.2477 | 0.0002 | 1.36 |
| 44 | 6.39 | 0.0301 | 0.1137 | 0.2424 | 0.0003 | 1.40 |
| 45 | 6.43 | 0.0269 | 0.0920 | 0.1929 | 0.0002 | 1.73 |
| 46 | 6.50 | 0.0263 | 0.0950 | 0.1989 | 0.0002 | 1.67 |
| 47 | 6.69 | 0.0311 | 0.1095 | 0.2277 | 0.0002 | 1.45 |
| 48 | 6.80 | 0.0331 | 0.1207 | 0.2524 | 0.0004 | 1.31 |
| 49 | 6.89 | 0.0334 | 0.1203 | 0.2518 | 0.0002 | 1.32 |
| 50 | 6.93 | 0.0313 | 0.1091 | 0.2275 | 0.0002 | 1.46 |
| 51 | 7.12 | 0.0338 | 0.1099 | 0.2253 | 0.0003 | 1.44 |
| 52 | 7.17 | 0.0269 | 0.0942 | 0.1961 | 0.0002 | 1.69 |
| 53 | 7.23 | 0.0257 | 0.0899 | 0.1869 | 0.0002 | 1.77 |
| 54 | 7.23 | 0.0343 | 0.1176 | 0.2454 | 0.0002 | 1.35 |
| 55 | 7.39 | 0.0372 | 0.1288 | 0.2683 | 0.0003 | 1.23 |
| 56 | 7.55 | 0.0330 | 0.1094 | 0.2265 | 0.0008 | 1.44 |
| 57 | 7.74 | 0.0354 | 0.1108 | 0.2275 | 0.0007 | 1.43 |
| 58 | 7.84 | 0.0395 | 0.1264 | 0.2598 | 0.0009 | 1.25 |
| 59 | 7.87 | 0.0319 | 0.1175 | 0.2497 | 0.0007 | 1.35 |
| 60 | 7.99 | 0.0261 | 0.0949 | 0.2032 | 0.0005 | 1.67 |
| 61 | 8.11 | 0.0428 | 0.1426 | 0.2962 | 0.0002 | 1.11 |
| 62 | 8.32 | 0.0480 | 0.1441 | 0.2934 | 0.0007 | 1.10 |
| 63 | 8.33 | 0.0413 | 0.1340 | 0.2759 | 0.0007 | 1.18 |
| 64 | 8.40 | 0.0385 | 0.1128 | 0.2287 | 0.0010 | 1.40 |
| 65 | 8.58 | 0.0434 | 0.1462 | 0.3071 | 0.0005 | 1.08 |
| 66 | 8.78 | 0.0414 | 0.1286 | 0.2631 | 0.0006 | 1.23 |
| 67 | 8.82 | 0.0420 | 0.1266 | 0.2576 | 0.0010 | 1.25 |
| 68 | 8.88 | 0.0342 | 0.1184 | 0.2469 | 0.0008 | 1.33 |
| 69 | 9.13 | 0.0291 | 0.0901 | 0.1853 | 0.0008 | 1.75 |
| 70 | 9.16 | 0.0371 | 0.1193 | 0.2454 | 0.0008 | 1.33 |
| 71 | 9.48 | 0.0353 | 0.1117 | 0.2313 | 0.0005 | 1.42 |
| 72 | 9.56 | 0.0479 | 0.1427 | 0.2910 | 0.0007 | 1.11 |
| 73 | 9.79 | 0.0488 | 0.1473 | 0.3021 | 0.0009 | 1.07 |
| 74 | 10.01 | 0.0574 | 0.1644 | 0.3337 | 0.0008 | 0.964 |
| 75 | 10.17 | 0.0381 | 0.1082 | 0.2199 | 0.0004 | 1.47 |
| 76 | 10.25 | 0.0410 | 0.1144 | 0.2316 | 0.0014 | 1.38 |
| 77 | 10.43 | 0.0386 | 0.1252 | 0.2604 | 0.0013 | 1.26 |
| 78 | 10.50 | 0.0433 | 0.1468 | 0.3085 | 0.0003 | 1.08 |
| 79 | 10.64 | 0.0652 | 0.1688 | 0.3365 | 0.0005 | 0.940 |
| 80 | 10.75 | 0.0626 | 0.1706 | 0.3464 | 0.0010 | 0.928 |
| 81 | 10.81 | 0.0481 | 0.1430 | 0.2969 | 0.0012 | 1.10 |
| 82 | 10.88 | 0.0417 | 0.1197 | 0.2450 | 0.0012 | 1.32 |
| 83 | 10.94 | 0.0324 | 0.0809 | 0.1609 | 0.0023 | 1.91 |
| 84 | 11.21 | 0.0488 | 0.1235 | 0.2479 | 0.0010 | 1.28 |
| 85 | 11.22 | 0.0486 | 0.1257 | 0.2524 | 0.0009 | 1.26 |
| 86 | 11.40 | 0.0458 | 0.1200 | 0.2429 | 0.0005 | 1.32 |
| 87 | 11.51 | 0.0777 | 0.2017 | 0.4065 | 0.0012 | 0.784 |
| 88 | 11.65 | 0.0665 | 0.1723 | 0.3465 | 0.0011 | 0.918 |
| 89 | 11.67 | 0.0887 | 0.2135 | 0.4246 | 0.0010 | 0.742 |
| 90 | 11.77 | 0.0849 | 0.2075 | 0.4130 | 0.0008 | 0.764 |
| 91 | 11.84 | 0.0726 | 0.1865 | 0.3785 | 0.0015 | 0.847 |
| 92 | 11.85 | 0.0803 | 0.2064 | 0.4167 | 0.0014 | 0.766 |
| 93 | 12.11 | 0.0592 | 0.1453 | 0.2931 | 0.0008 | 1.09 |
| 94 | 12.26 | 0.0441 | 0.1063 | 0.2129 | 0.0022 | 1.47 |
| 95 | 12.35 | 0.0855 | 0.2296 | 0.4654 | 0.0006 | 0.691 |
| 96 | 12.40 | 0.0670 | 0.1656 | 0.3342 | 0.0007 | 0.957 |
| 97 | 12.40 | 0.0677 | 0.1632 | 0.3278 | 0.0011 | 0.968 |
| 98 | 12.80 | 0.0966 | 0.2432 | 0.4876 | 0.0014 | 0.651 |
| 99 | 12.99 | 0.0809 | 0.2167 | 0.4408 | 0.0010 | 0.731 |
| 100 | 13.01 | 0.1018 | 0.2692 | 0.5453 | 0.0009 | 0.589 |
| 101 | 13.42 | 0.0817 | 0.2121 | 0.4319 | 0.0028 | 0.741 |
| 102 | 13.57 | 0.0930 | 0.2401 | 0.4872 | 0.0053 | 0.649 |
| 103 | 13.82 | 0.1147 | 0.2856 | 0.5743 | 0.0023 | 0.553 |
| 104 | 13.85 | 0.1199 | 0.2971 | 0.5966 | 0.0030 | 0.530 |
| 105 | 15.09 | 0.1608 | 0.3410 | 0.6693 | 0.0037 | 0.462 |
| 106 | 15.14 | 0.1554 | 0.3315 | 0.6523 | 0.0057 | 0.472 |
| 107 | 15.27 | 0.1644 | 0.3701 | 0.7277 | 0.0044 | 0.425 |
| 108 | 15.28 | 0.1420 | 0.3230 | 0.6351 | 0.0030 | 0.488 |
| 109 | 15.42 | 0.1234 | 0.2660 | 0.5252 | 0.0055 | 0.586 |
| 110 | 15.43 | 0.1210 | 0.2623 | 0.5195 | 0.0053 | 0.595 |
| 111 | 16.49 | 0.1598 | 0.3334 | 0.6502 | 0.0000 | 0.477 |
| 112 | 16.51 | 0.1470 | 0.3070 | 0.5982 | 0.0002 | 0.518 |
| 113 | 17.05 | 0.1794 | 0.3763 | 0.7370 | 0.0000 | 0.423 |
| 114 | 17.07 | 0.1880 | 0.3950 | 0.7726 | 0.0003 | 0.403 |
| 115 | 22.97 | 0.1260 | 0.2514 | 0.4814 | 0.0219 | 0.582 |
| 116 | 22.97 | 0.1335 | 0.2652 | 0.5057 | 0.0226 | 0.553 |
| 117 | 23.34 | 0.1578 | 0.2866 | 0.5316 | 0.0000 | 0.555 |
| 118 | 23.35 | 0.1409 | 0.2596 | 0.4848 | 0.0022 | 0.608 |
| 119 | 23.66 | 0.0988 | 0.1882 | 0.3594 | 0.0032 | 0.831 |
| 120 | 23.67 | 0.1008 | 0.1869 | 0.3534 | 0.0043 | 0.832 |
| 121 | 24.67 | 0.0886 | 0.1707 | 0.3266 | 0.0057 | 0.902 |
| 122 | 24.77 | 0.0794 | 0.1504 | 0.2855 | 0.0109 | 0.987 |
| 123 | 24.82 | 0.1299 | 0.2182 | 0.3980 | 0.0087 | 0.701 |
| 124 | 25.07 | 0.1289 | 0.2366 | 0.4467 | 0.0085 | 0.649 |
| 125 | 25.15 | 0.0999 | 0.1809 | 0.3368 | 0.0039 | 0.861 |
| 126 | 25.28 | 0.0986 | 0.1897 | 0.3578 | 0.0072 | 0.808 |
| 127 | 25.36 | 0.0885 | 0.1729 | 0.3277 | 0.0075 | 0.882 |
| 128 | 25.58 | 0.0899 | 0.1865 | 0.3566 | 0.0039 | 0.836 |
| 129 | 25.85 | 0.0368 | 0.0786 | 0.1528 | 0.0041 | 1.93 |
| 130 | 26.36 | 0.0408 | 0.0987 | 0.1977 | 0.0042 | 1.55 |
| 131 | 26.62 | 0.0475 | 0.1065 | 0.2084 | 0.0234 | 1.23 |
| 132 | 26.70 | 0.0394 | 0.0811 | 0.1538 | 0.0085 | 1.78 |
| 133 | 26.93 | 0.0649 | 0.1194 | 0.2205 | 0.0096 | 1.23 |
| 134 | 27.08 | 0.0311 | 0.0596 | 0.1106 | 0.0149 | 2.14 |
| 135 | 27.22 | 0.0408 | 0.0867 | 0.1652 | 0.0002 | 1.83 |
| 136 | 27.27 | 0.0436 | 0.0898 | 0.1710 | 0.0197 | 1.45 |
| 137 | 27.49 | 0.0495 | 0.1008 | 0.1903 | 0.0000 | 1.58 |
| 138 | 28.05 | 0.0536 | 0.1201 | 0.2315 | 0.0125 | 1.20 |
| 139 | 28.32 | 0.0629 | 0.1316 | 0.2475 | 0.0009 | 1.20 |
| 140 | 28.45 | 0.0683 | 0.1285 | 0.2342 | 0.0174 | 1.09 |
| 141 | 28.64 | 0.0560 | 0.1115 | 0.2074 | 0.0127 | 1.28 |
| 142 | 29.14 | 0.0853 | 0.1513 | 0.2702 | 0.0016 | 1.04 |
| 143 | 29.42 | 0.0828 | 0.1423 | 0.2509 | 0.0112 | 1.04 |
| 144 | 29.56 | 0.0580 | 0.1037 | 0.1846 | 0.0074 | 1.43 |
| 145 | 29.71 | 0.0699 | 0.1269 | 0.2265 | 0.0033 | 1.22 |
| 146 | 30.31 | 0.0933 | 0.1506 | 0.2597 | 0.0000 | 1.06 |
| 147 | 30.34 | 0.1263 | 0.2150 | 0.3763 | 0.0000 | 0.740 |
| 148 | 30.53 | 0.1153 | 0.1910 | 0.3315 | 0.0122 | 0.783 |
| 149 | 31.35 | 0.1345 | 0.2241 | 0.3889 | 0.0147 | 0.666 |
| 150 | 31.52 | 0.1365 | 0.2271 | 0.3937 | 0.0118 | 0.666 |

Over the whole mesh at 300 K, with the branches numbered by frequency and the means weighted by heat capacity:

| Branch | Mean THz | Heat capacity (kJ/(m³ K)) | Mean speed (km/s) | Mean width (THz) | Particle conductivity (mW/(m K)) |
| --- | --- | --- | --- | --- | --- |
| 1 | 1.45 | 20.7 | 1.785 | 0.0183 | 410.8 |
| 2 | 1.58 | 20.7 | 1.594 | 0.0184 | 312.4 |
| 3 | 1.75 | 20.7 | 1.452 | 0.0202 | 196.2 |
| 4 | 1.87 | 20.9 | 1.493 | 0.0209 | 180.1 |
| 5 | 2.06 | 20.8 | 1.164 | 0.0249 | 141.2 |
| 6 | 2.21 | 20.8 | 0.993 | 0.0279 | 67.6 |
| 7 | 2.33 | 20.8 | 0.613 | 0.0288 | 20.2 |
| 8 | 2.42 | 20.8 | 0.566 | 0.0330 | 15.9 |
| 9 | 2.51 | 20.8 | 0.688 | 0.0327 | 19.9 |
| 10 | 2.58 | 20.7 | 0.630 | 0.0299 | 24.6 |
| 11 | 2.67 | 20.7 | 0.706 | 0.0327 | 23.5 |
| 12 | 2.77 | 20.7 | 0.759 | 0.0338 | 31.6 |
| 13 | 2.88 | 20.7 | 0.605 | 0.0378 | 16.7 |
| 14 | 2.96 | 20.7 | 0.667 | 0.0403 | 17.6 |
| 15 | 3.06 | 20.6 | 0.544 | 0.0396 | 11.4 |
| 16 | 3.17 | 20.6 | 0.688 | 0.0442 | 16.1 |
| 17 | 3.25 | 20.6 | 0.605 | 0.0459 | 12.4 |
| 18 | 3.35 | 20.5 | 0.739 | 0.0493 | 15.4 |
| 19 | 3.45 | 20.5 | 0.617 | 0.0487 | 10.7 |
| 20 | 3.54 | 20.5 | 0.517 | 0.0538 | 6.4 |
| 21 | 3.67 | 20.4 | 0.385 | 0.0512 | 3.9 |
| 22 | 3.76 | 20.4 | 0.352 | 0.0581 | 3.6 |
| 23 | 3.85 | 20.4 | 0.418 | 0.0600 | 4.0 |
| 24 | 3.95 | 20.4 | 0.302 | 0.0621 | 2.0 |
| 25 | 4.04 | 20.3 | 0.323 | 0.0658 | 2.3 |
| 26 | 4.16 | 20.3 | 0.351 | 0.0667 | 2.8 |
| 27 | 4.27 | 20.2 | 0.468 | 0.0660 | 5.2 |
| 28 | 4.36 | 20.2 | 0.445 | 0.0681 | 4.2 |
| 29 | 4.44 | 20.2 | 0.433 | 0.0686 | 3.8 |
| 30 | 4.51 | 20.2 | 0.382 | 0.0697 | 2.9 |
| 31 | 4.61 | 20.1 | 0.423 | 0.0725 | 3.6 |
| 32 | 4.69 | 20.1 | 0.440 | 0.0742 | 3.9 |
| 33 | 4.78 | 20.0 | 0.464 | 0.0802 | 3.7 |
| 34 | 4.87 | 20.0 | 0.512 | 0.0846 | 4.2 |
| 35 | 5.04 | 19.9 | 0.446 | 0.0956 | 2.8 |
| 36 | 5.14 | 19.9 | 0.467 | 0.1024 | 2.7 |
| 37 | 5.28 | 19.8 | 0.371 | 0.1072 | 1.8 |
| 38 | 5.34 | 19.8 | 0.398 | 0.1052 | 2.0 |
| 39 | 5.54 | 19.7 | 0.438 | 0.1156 | 2.2 |
| 40 | 5.66 | 19.7 | 0.362 | 0.1224 | 1.4 |
| 41 | 5.81 | 19.6 | 0.465 | 0.1056 | 2.5 |
| 42 | 5.90 | 19.5 | 0.362 | 0.1080 | 1.6 |
| 43 | 6.15 | 19.4 | 0.397 | 0.1166 | 2.1 |
| 44 | 6.24 | 19.4 | 0.442 | 0.1301 | 2.0 |
| 45 | 6.40 | 19.3 | 0.286 | 0.1107 | 1.0 |
| 46 | 6.54 | 19.2 | 0.365 | 0.1158 | 1.5 |
| 47 | 6.68 | 19.2 | 0.375 | 0.1109 | 1.7 |
| 48 | 6.81 | 19.1 | 0.392 | 0.1135 | 1.8 |
| 49 | 6.91 | 19.0 | 0.382 | 0.1203 | 1.6 |
| 50 | 7.05 | 18.9 | 0.355 | 0.1149 | 1.6 |
| 51 | 7.23 | 18.8 | 0.533 | 0.1428 | 3.3 |
| 52 | 7.32 | 18.8 | 0.585 | 0.1363 | 3.9 |
| 53 | 7.48 | 18.7 | 0.355 | 0.1316 | 1.5 |
| 54 | 7.55 | 18.7 | 0.407 | 0.1300 | 1.7 |
| 55 | 7.65 | 18.6 | 0.404 | 0.1292 | 1.6 |
| 56 | 7.74 | 18.5 | 0.249 | 0.1303 | 0.7 |
| 57 | 7.83 | 18.5 | 0.323 | 0.1267 | 1.0 |
| 58 | 7.94 | 18.4 | 0.291 | 0.1199 | 1.0 |
| 59 | 8.04 | 18.4 | 0.251 | 0.1167 | 0.9 |
| 60 | 8.14 | 18.3 | 0.331 | 0.1232 | 1.2 |
| 61 | 8.30 | 18.2 | 0.431 | 0.1315 | 1.8 |
| 62 | 8.42 | 18.1 | 0.454 | 0.1275 | 2.2 |
| 63 | 8.53 | 18.1 | 0.558 | 0.1117 | 4.9 |
| 64 | 8.63 | 18.0 | 0.407 | 0.1208 | 2.0 |
| 65 | 8.76 | 17.9 | 0.501 | 0.1217 | 2.6 |
| 66 | 8.88 | 17.8 | 0.616 | 0.1237 | 3.7 |
| 67 | 8.99 | 17.8 | 0.743 | 0.1283 | 5.6 |
| 68 | 9.11 | 17.7 | 0.905 | 0.1291 | 9.0 |
| 69 | 9.29 | 17.6 | 0.614 | 0.1193 | 4.0 |
| 70 | 9.39 | 17.5 | 0.496 | 0.1255 | 3.0 |
| 71 | 9.58 | 17.4 | 0.546 | 0.1360 | 4.1 |
| 72 | 9.69 | 17.3 | 0.437 | 0.1392 | 2.1 |
| 73 | 9.84 | 17.2 | 0.506 | 0.1423 | 3.1 |
| 74 | 9.97 | 17.1 | 0.440 | 0.1496 | 1.6 |
| 75 | 10.11 | 17.0 | 0.422 | 0.1320 | 1.5 |
| 76 | 10.23 | 16.9 | 0.384 | 0.1397 | 1.4 |
| 77 | 10.31 | 16.9 | 0.309 | 0.1497 | 0.8 |
| 78 | 10.41 | 16.8 | 0.324 | 0.1581 | 0.8 |
| 79 | 10.60 | 16.6 | 0.412 | 0.1546 | 1.2 |
| 80 | 10.70 | 16.6 | 0.425 | 0.1493 | 1.3 |
| 81 | 10.81 | 16.5 | 0.451 | 0.1559 | 1.4 |
| 82 | 10.88 | 16.4 | 0.380 | 0.1410 | 1.3 |
| 83 | 10.96 | 16.4 | 0.473 | 0.1433 | 2.0 |
| 84 | 11.04 | 16.3 | 0.424 | 0.1573 | 1.2 |
| 85 | 11.11 | 16.3 | 0.422 | 0.1566 | 1.3 |
| 86 | 11.21 | 16.2 | 0.468 | 0.1532 | 1.5 |
| 87 | 11.38 | 16.1 | 0.462 | 0.1749 | 1.2 |
| 88 | 11.45 | 16.0 | 0.470 | 0.1706 | 1.3 |
| 89 | 11.56 | 15.9 | 0.279 | 0.1701 | 0.5 |
| 90 | 11.65 | 15.9 | 0.395 | 0.1680 | 0.9 |
| 91 | 11.75 | 15.8 | 0.408 | 0.1788 | 1.1 |
| 92 | 11.85 | 15.7 | 0.307 | 0.1740 | 0.6 |
| 93 | 11.99 | 15.6 | 0.342 | 0.1493 | 0.8 |
| 94 | 12.11 | 15.5 | 0.372 | 0.1541 | 0.9 |
| 95 | 12.26 | 15.4 | 0.390 | 0.1550 | 1.0 |
| 96 | 12.36 | 15.3 | 0.384 | 0.1561 | 1.0 |
| 97 | 12.56 | 15.2 | 0.381 | 0.1936 | 0.9 |
| 98 | 12.73 | 15.1 | 0.309 | 0.1988 | 0.5 |
| 99 | 13.00 | 14.9 | 0.344 | 0.2091 | 0.6 |
| 100 | 13.11 | 14.8 | 0.321 | 0.2195 | 0.4 |
| 101 | 13.40 | 14.5 | 0.302 | 0.2608 | 0.3 |
| 102 | 13.59 | 14.4 | 0.252 | 0.2863 | 0.2 |
| 103 | 13.91 | 14.2 | 0.327 | 0.2715 | 0.4 |
| 104 | 13.96 | 14.1 | 0.274 | 0.2750 | 0.3 |
| 105 | 15.12 | 13.2 | 0.194 | 0.3259 | 0.1 |
| 106 | 15.18 | 13.2 | 0.144 | 0.3233 | 0.1 |
| 107 | 15.33 | 13.0 | 0.225 | 0.3331 | 0.1 |
| 108 | 15.42 | 13.0 | 0.217 | 0.3098 | 0.1 |
| 109 | 15.66 | 12.8 | 0.407 | 0.3179 | 0.5 |
| 110 | 15.76 | 12.7 | 0.498 | 0.2773 | 0.7 |
| 111 | 16.73 | 12.0 | 0.551 | 0.3305 | 0.7 |
| 112 | 16.84 | 11.9 | 0.529 | 0.3347 | 0.6 |
| 113 | 17.21 | 11.6 | 0.365 | 0.3430 | 0.4 |
| 114 | 17.32 | 11.5 | 0.605 | 0.3431 | 1.1 |
| 115 | 23.01 | 7.6 | 0.147 | 0.2966 | 0.0 |
| 116 | 23.06 | 7.5 | 0.127 | 0.2984 | 0.0 |
| 117 | 23.67 | 7.2 | 0.736 | 0.2517 | 1.1 |
| 118 | 23.73 | 7.1 | 0.810 | 0.2434 | 1.4 |
| 119 | 24.09 | 6.9 | 0.841 | 0.2202 | 2.3 |
| 120 | 24.20 | 6.8 | 0.882 | 0.2264 | 2.7 |
| 121 | 24.84 | 6.5 | 0.432 | 0.2390 | 0.5 |
| 122 | 24.91 | 6.4 | 0.437 | 0.2154 | 0.5 |
| 123 | 25.07 | 6.4 | 0.546 | 0.2290 | 0.9 |
| 124 | 25.22 | 6.3 | 0.534 | 0.2136 | 0.7 |
| 125 | 25.36 | 6.2 | 0.538 | 0.1869 | 0.6 |
| 126 | 25.54 | 6.1 | 0.630 | 0.1815 | 1.0 |
| 127 | 25.78 | 6.0 | 0.816 | 0.1551 | 1.5 |
| 128 | 25.98 | 5.9 | 0.710 | 0.1520 | 1.5 |
| 129 | 26.21 | 5.8 | 0.618 | 0.1143 | 1.3 |
| 130 | 26.44 | 5.6 | 0.628 | 0.1100 | 1.4 |
| 131 | 26.59 | 5.6 | 0.446 | 0.1120 | 0.7 |
| 132 | 26.71 | 5.5 | 0.505 | 0.1061 | 0.9 |
| 133 | 26.97 | 5.4 | 0.324 | 0.1250 | 0.3 |
| 134 | 27.13 | 5.3 | 0.404 | 0.1204 | 0.5 |
| 135 | 27.30 | 5.2 | 0.459 | 0.1194 | 0.7 |
| 136 | 27.39 | 5.2 | 0.215 | 0.1335 | 0.1 |
| 137 | 27.95 | 4.9 | 0.506 | 0.1608 | 0.6 |
| 138 | 28.19 | 4.8 | 0.508 | 0.1598 | 1.4 |
| 139 | 28.47 | 4.7 | 0.349 | 0.1550 | 0.3 |
| 140 | 28.62 | 4.6 | 0.444 | 0.1628 | 0.9 |
| 141 | 28.81 | 4.5 | 0.485 | 0.1682 | 0.8 |
| 142 | 29.23 | 4.4 | 0.459 | 0.1494 | 0.5 |
| 143 | 29.51 | 4.3 | 0.713 | 0.1256 | 1.2 |
| 144 | 29.84 | 4.1 | 0.461 | 0.1557 | 0.4 |
| 145 | 29.97 | 4.1 | 0.465 | 0.1539 | 0.6 |
| 146 | 30.20 | 4.0 | 0.310 | 0.1624 | 0.2 |
| 147 | 30.55 | 3.8 | 0.418 | 0.2646 | 0.2 |
| 148 | 30.70 | 3.8 | 0.450 | 0.2573 | 0.2 |
| 149 | 31.41 | 3.5 | 0.376 | 0.2667 | 0.1 |
| 150 | 31.61 | 3.5 | 0.662 | 0.2752 | 0.4 |

The heat capacity comes to 2.24 MJ/(m³ K), and the last column to 1.76 W/(m K). The mean mode moves at 0.50 km/s and has a width of 0.13 THz, against a mean spacing between branches of 31.96/150 = 0.21 THz. Weighted by the particle conductivity, the median speed is 2.29 km/s, the median lifetime 8.9 ps and the median mean free path 20 nm.

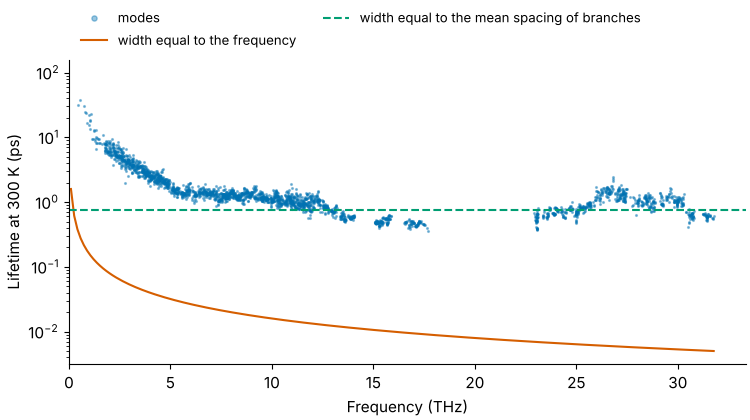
The lifetimes at 300 K of 2,500 modes of S2, picked at random from the mesh's distinct wave vectors. Modes below the dashed line overlap their neighbours, as do some above it where branches crowd. Below the solid line a mode would hardly oscillate, and none of those drawn lies there.

#### The conductivity

Conductivities are in W/(m K). x, y and z are the Cartesian axes in which the conventional cell's unit vectors are a = (−1.000, 0.000, 0.000), b = (0.000, −1.000, 0.000), c = (−0.002, 0.000, 1.000).

| T (K) | xx | yy | zz | yz | xz | xy | Mean as particles | Mean between branches | Mean in total | Width ÷ frequency, capped at 100%, mean by heat capacity |
| --- | --- | --- | --- | --- | --- | --- | --- | --- | --- | --- |
| 50 | 28.044 | 13.757 | 12.871 | 0.000 | 0.962 | 0.000 | 18.211 | 0.013 | 18.224 | 0.1% |
| 100 | 10.036 | 4.737 | 4.276 | 0.000 | 0.277 | 0.000 | 6.258 | 0.091 | 6.350 | 0.4% |
| 150 | 6.252 | 2.950 | 2.630 | 0.000 | 0.152 | 0.000 | 3.757 | 0.187 | 3.944 | 0.7% |
| 200 | 4.697 | 2.238 | 1.977 | 0.000 | 0.100 | 0.000 | 2.703 | 0.267 | 2.971 | 1.0% |
| 300 | 3.349 | 1.642 | 1.437 | 0.000 | 0.053 | 0.000 | 1.759 | 0.384 | 2.143 | 1.5% |
| 400 | 2.743 | 1.388 | 1.213 | 0.000 | 0.032 | 0.000 | 1.317 | 0.464 | 1.781 | 1.9% |
| 500 | 2.394 | 1.248 | 1.092 | 0.000 | 0.019 | 0.000 | 1.057 | 0.521 | 1.578 | 2.4% |
| 600 | 2.166 | 1.160 | 1.017 | 0.000 | 0.011 | 0.000 | 0.884 | 0.564 | 1.447 | 2.8% |
| 750 | 1.940 | 1.076 | 0.947 | 0.000 | 0.004 | 0.000 | 0.710 | 0.611 | 1.321 | 3.5% |
| 900 | 1.790 | 1.023 | 0.904 | 0.000 | −0.001 | 0.000 | 0.593 | 0.646 | 1.239 | 4.2% |

At 300 K the principal values are 1.44, 1.64 and 3.35, and the terms between branches give 18% of the mean. From 300 to 600 K the mean goes as T to the power −0.57, where particles with a classical heat capacity would give −1. The value at 50 K hangs on few modes, and is the least sure.

With the heat capacity C, the mean conductivity gives the diffusivity κ/C, which sets how fast a change of temperature spreads, and the effusivity √(κC), which sets how much heat a surface takes up.

| T (K) | κ (W/(m K)) | C (MJ/(m³ K)) | Diffusivity (mm²/s) | Effusivity (W √s/(m² K)) |
| --- | --- | --- | --- | --- |
| 100 | 6.35 | 0.983 | 6.46 | 2500 |
| 300 | 2.14 | 2.24 | 0.958 | 2190 |
| 600 | 1.45 | 2.82 | 0.514 | 2020 |

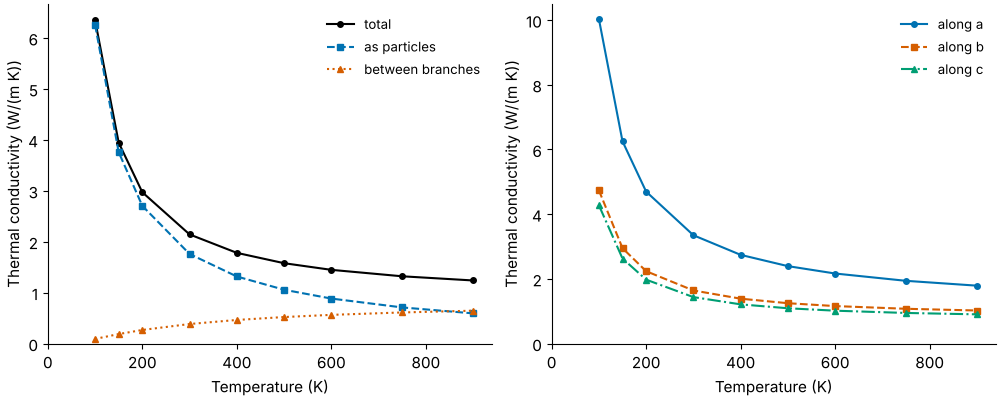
The lattice's thermal conductivity of S2, from the first run (on a mesh, with Lorentzian lines), as the mean over directions with its two parts (left), and in total along the conventional cell's axes (right).

#### Which phonons carry it

| Frequency (THz) | Particle conductivity at 300 K (mW/(m K)) |
| --- | --- |
| 0.00 to 1.59 | 860.7 |
| 1.59 to 3.19 | 650.7 |
| 3.19 to 4.78 | 84.7 |
| 4.78 to 6.38 | 26.0 |
| 6.38 to 7.97 | 23.8 |
| 7.97 to 9.57 | 43.8 |
| 9.57 to 11.16 | 21.9 |
| 11.16 to 12.76 | 11.8 |
| 12.76 to 14.35 | 2.3 |
| 14.35 to 15.95 | 1.6 |
| 15.95 to 17.54 | 2.7 |
| 17.54 to 19.14 | 0.1 |
| 19.14 to 20.73 | 0.0 |
| 20.73 to 22.33 | 0.0 |
| 22.33 to 23.92 | 2.6 |
| 23.92 to 25.52 | 8.8 |
| 25.52 to 27.11 | 8.3 |
| 27.11 to 28.71 | 4.3 |
| 28.71 to 30.30 | 3.7 |
| 30.30 to 31.90 | 0.9 |

| Mean free path up to (nm) | Share of the particle conductivity |
| --- | --- |
| 0.24 | 0.2% |
| 0.48 | 1.5% |
| 0.96 | 5.4% |
| 1.9 | 10.8% |
| 3.9 | 17.1% |
| 7.7 | 26.2% |
| 15 | 37.8% |
| 31 | 65.7% |
| 62 | 88.4% |

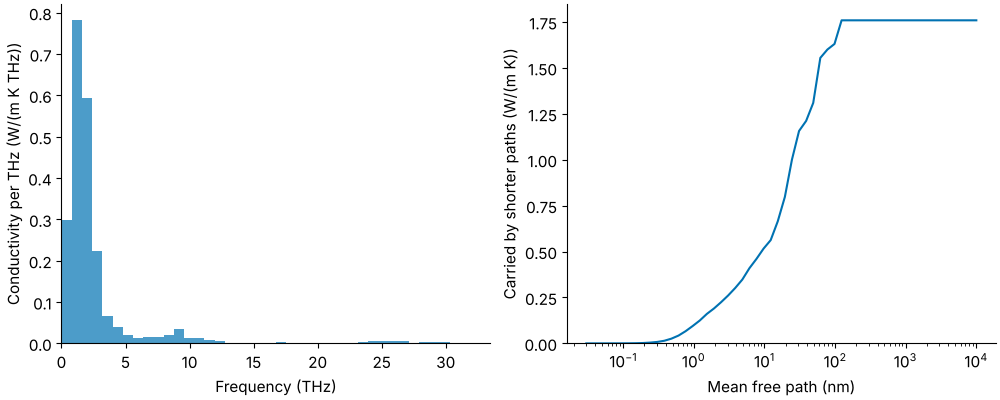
Which phonons of S2 carry the particle part of the conductivity at 300 K, by frequency (left) and accumulated over mean free path (right). Half of it comes from under 1.6 THz, and half from paths shorter than 20 nm.

Walls a distance L apart add a rate of about v/L to each mode. This is the mean conductivity with them, taking the terms between branches as unchanged, beside that of an isotopically pure crystal.

| T (K) | Large crystal | L = 10 nm | L = 30 nm | L = 100 nm | L = 1,000 nm | No isotopes |
| --- | --- | --- | --- | --- | --- | --- |
| 100 | 6.35 | 1.07 | 2.00 | 3.41 | 5.68 | 6.39 |
| 300 | 2.14 | 1.08 | 1.44 | 1.79 | 2.09 | 2.15 |
| 600 | 1.45 | 1.05 | 1.22 | 1.35 | 1.44 | 1.45 |

#### Convergence

At 300 K, as means over directions in W/(m K):

| Run | Wave vectors | Range of the constants (Å) | As particles | Between branches | Total |
| --- | --- | --- | --- | --- | --- |
| Main | 108 | 5.03 | 1.759 | 0.384 | 2.143 |
| Coarser mesh | 32 | 5.03 | 1.007 | 0.411 | 1.418 |
| Coarser mesh and shorter range | 32 | 4.12 | 1.040 | 0.412 | 1.452 |

The runs' differences give an error bar on the mean at 300 K. Where the finer mesh gives more, what a mesh misses is taken to go as its spacing.

| Source | Arithmetic | Change (W/(m K)) |
| --- | --- | --- |
| Mesh, carried on to an endless one | (2.143 − 1.418)/(∛(108/32) − 1) | 1.450 |
| Range of the constants | 1.452 − 1.418 | 0.034 |

The root of the sum of their squares is 1.450 W/(m K).

A finite mesh misses the longest sound waves, and relaxation times treat collisions that keep the crystal momentum as if they resisted the flow. Both tend to make the value too low, and leaving out four-phonon scattering and defects makes it too high.

### The polymorph's values

At 300 K the mean is 2.1 ± 1.5 W/(m K). That bar is the mean's alone, and covers the mesh and the range of the third-order constants, but those constants weren't tested against DFT for S2. It doesn't cover the harmonic supercell's size, four-phonon scattering, the shift of frequencies with temperature or defects, which may matter more.

At 300 K S2 conducts 3.35, 1.64 and 1.44 W/(m K) along its conventional axes a, b and c. Half of its particle part comes from mean free paths under 20 nm, and grains of 30 nm would bring the mean down to 1.44 W/(m K).

In S2 a coarser mesh changes the value at 300 K by −34%, so it isn't converged to better than that. With the force constants interpolated between the supercell's own wave vectors, S2 has imaginary modes down to 0.21i THz, which are left out of any sum that meets them. At q = (−1/21, 1/21, −1/7) in the conventional cell's reciprocal axes, interpolation gives 0.21i THz, and a supercell that holds that wave vector gives 0.34 THz. So that mode is an artefact of the interpolation. The potential has no spins, so magnetic order, its heat capacity and its coupling to the lattice are left out. No separate long-range electric term is added to the phonons, so the splitting of longitudinal from transverse optical modes is missing at Γ and rough near it. The values are for a perfect crystal, and assume that the phase survives at each temperature.



## Powder patterns and thermal motion of polymorph S2

DFT here is VASP in r²SCAN+rVV10.

The phonons here are calculated in the learned interatomic potential that was used for the structure search.

A powder pattern is how a laboratory would recognise the phase. The lines' places follow from the cell by Bragg's law, λ = 2d sin θ, and their strengths from the structure factor F = Σ f·exp(−2π² g·U·g)·exp(2πi g·r), summed over the atoms. Here g is the reciprocal vector of length 1/d, r an atom's place, U its tensor of mean square displacements, and f its scattering strength. For X-rays f starts at the atomic number and falls with sin θ/λ, and for neutrons it's a fixed length, which doesn't grow with the atomic number. Both come from standard tables for neutral, natural atoms. The wavelength is set to λ = 1.5406 Å (copper Kα₁) throughout.

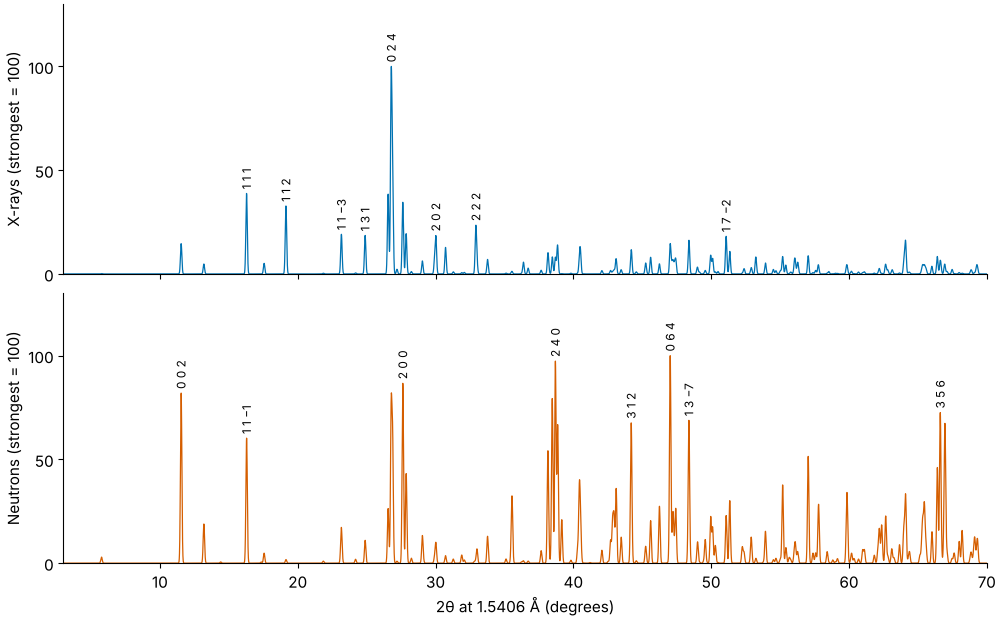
The calculated powder pattern of S2, for X-rays (top) and neutrons (bottom). Lines are given a full width of 0.12°, and some strong peaks are labelled, in the conventional cell of S2, by the reflection that adds the most at their top.

### Polymorph S2

DFT's static cell, in C2, has a = 6.438, b = 13.356 and c = 15.284 Å, with α = 90.0°, β = 90.0° and γ = 90.0°. The thermal strain comes from the learned potential's phonons in twelve strained cells. To first order it is the elastic compliance times Σ E·γ/V, where E is a mode's energy with its zero-point part, γ its Grüneisen tensor and V the volume. At 300 K that gives 0.24%, 0.43% and 0.24% along a, b and c. The cell then has a = 6.453, b = 13.413 and c = 15.321 Å, with α = 90.0°, β = 90.0° and γ = 90.0°, which is 0.9% larger in volume. The fractional coordinates are left as DFT's.

#### Thermal motion

An atom of mass m has U = Σ E·e·e*/(m·ω²), averaged over the mesh's wave vectors and summed over the branches, where E is a mode's energy with its zero-point part and e the atom's part of its eigenvector. These come from the learned potential's harmonic phonons, on a mesh of 10×8×4. A finite mesh misses a little of the longest waves' motion. At 300 K the distinct sites have the following, in Å², with B = 8π²U for the mean.

| Element and Wyckoff letter | x | y | z | Least U | Middle | Greatest | Mean U | B |
| --- | --- | --- | --- | --- | --- | --- | --- | --- |
| O c | 0.5452 | 0.8443 | 0.8771 | 0.0041 | 0.0078 | 0.0120 | 0.0080 | 0.63 |
| O c | 0.4484 | 0.5825 | 0.7245 | 0.0043 | 0.0085 | 0.0121 | 0.0083 | 0.65 |
| O c | 0.0328 | 0.8618 | 0.6483 | 0.0042 | 0.0088 | 0.0153 | 0.0094 | 0.75 |
| O c | 0.9472 | 0.8133 | 0.8689 | 0.0037 | 0.0119 | 0.0172 | 0.0109 | 0.86 |
| O c | 0.4417 | 0.8302 | 0.6202 | 0.0042 | 0.0112 | 0.0155 | 0.0103 | 0.81 |
| O c | 0.0265 | 0.6002 | 0.7756 | 0.0042 | 0.0086 | 0.0144 | 0.0091 | 0.72 |
| O c | 0.7945 | 0.7500 | 0.5456 | 0.0057 | 0.0102 | 0.0152 | 0.0104 | 0.82 |
| O c | 0.6834 | 0.6445 | 0.8676 | 0.0067 | 0.0070 | 0.0105 | 0.0081 | 0.64 |
| O c | 0.1742 | 0.6681 | 0.6158 | 0.0053 | 0.0091 | 0.0136 | 0.0094 | 0.74 |
| O c | 0.8024 | 0.5516 | 0.6290 | 0.0058 | 0.0105 | 0.0140 | 0.0101 | 0.80 |
| O c | 0.7191 | 0.9564 | 0.5490 | 0.0061 | 0.0112 | 0.0156 | 0.0110 | 0.87 |
| O c | 0.2412 | 0.9513 | 0.7874 | 0.0051 | 0.0103 | 0.0113 | 0.0089 | 0.70 |
| O c | 0.2744 | 0.7599 | 0.7709 | 0.0051 | 0.0085 | 0.0127 | 0.0088 | 0.69 |
| O c | 0.3112 | 0.5226 | 0.8864 | 0.0053 | 0.0113 | 0.0171 | 0.0112 | 0.89 |
| O c | 0.7026 | 0.9213 | 0.7339 | 0.0049 | 0.0099 | 0.0163 | 0.0104 | 0.82 |
| O c | 0.7365 | 0.7329 | 0.7258 | 0.0057 | 0.0068 | 0.0090 | 0.0072 | 0.57 |
| O c | 0.7219 | 0.7265 | 0.0411 | 0.0058 | 0.0118 | 0.0140 | 0.0106 | 0.83 |
| O c | 0.7917 | 0.9320 | 0.0436 | 0.0053 | 0.0099 | 0.0132 | 0.0095 | 0.75 |
| As c | 0.2263 | 0.7759 | 0.6629 | 0.0037 | 0.0054 | 0.0063 | 0.0051 | 0.41 |
| As c | 0.7221 | 0.7648 | 0.8352 | 0.0036 | 0.0048 | 0.0083 | 0.0055 | 0.44 |
| As c | 0.2475 | 0.5315 | 0.7832 | 0.0036 | 0.0048 | 0.0064 | 0.0049 | 0.39 |
| Eu b | 0.0000 | 0.6035 | 0.5000 | 0.0048 | 0.0058 | 0.0067 | 0.0058 | 0.46 |
| Eu a | 0.5000 | 0.5790 | 0.0000 | 0.0047 | 0.0060 | 0.0068 | 0.0058 | 0.46 |
| W c | 0.7435 | 0.5698 | 0.7386 | 0.0037 | 0.0041 | 0.0054 | 0.0044 | 0.35 |
| W c | 0.7382 | 0.8505 | 0.6148 | 0.0037 | 0.0048 | 0.0053 | 0.0046 | 0.36 |
| W c | 0.2420 | 0.8284 | 0.8886 | 0.0035 | 0.0045 | 0.0052 | 0.0044 | 0.35 |

| T (K) | Mean U of O | Mean U of As | Mean U of Eu | Mean U of W |
| --- | --- | --- | --- | --- |
| 0 | 0.0034 | 0.0012 | 0.0011 | 0.0008 |
| 100 | 0.0046 | 0.0021 | 0.0022 | 0.0017 |
| 200 | 0.0069 | 0.0036 | 0.0039 | 0.0030 |
| 300 | 0.0095 | 0.0052 | 0.0058 | 0.0045 |
| 400 | 0.0123 | 0.0068 | 0.0077 | 0.0059 |
| 600 | 0.0179 | 0.0101 | 0.0115 | 0.0088 |
| 900 | 0.0265 | 0.0151 | 0.0172 | 0.0132 |

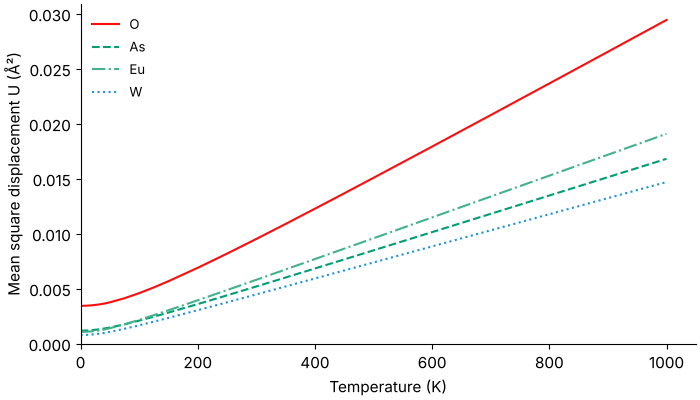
The harmonic mean square displacement along one direction in S2, averaged over directions and over each element's atoms. What remains at 0 K is zero-point motion.

#### The strongest X-ray line, worked through

For 0 2 4, d = 3.3260 Å, so 2θ = 26.78° and sin θ/λ = 0.1503 per Å. Each element's sum is over its atoms in the calculated cell of 50, and holds their phases and thermal factors.

| Element | f (electrons) | Sum, real part | Imaginary part |
| --- | --- | --- | --- |
| O | 6.47 | 0.756 | 1.226 |
| As | 28.29 | 3.363 | 1.075 |
| Eu | 55.18 | 0.805 | 1.785 |
| W | 66.12 | 2.828 | 4.848 |

Adding f times each sum gives |F| = 564.8 electrons. The line's strength is |F|² times the number of equivalent reflections, 4, times the Lorentz and polarisation factor (1 + cos²2θ)/(sin²θ·cos θ) = 34.4. Neutrons have the same form without the factor 1 + cos²2θ.

#### Lines

From 2θ = 3.1° to 70°, 241 distinct reflections reach 1% of the strongest for X-rays or for neutrons. These are the 150 strongest. Reflections that overlap are listed apart.

| h k l | d (Å) | 2θ (°) | Equivalents | X-ray F (electrons) | X-ray strength (strongest = 100) | Neutron F (fm) | Neutron strength (strongest = 100) |
| --- | --- | --- | --- | --- | --- | --- | --- |
| 0 0 2 | 7.6605 | 11.54 | 2 | 133.6 | 15.8 | 45.3 | 82.1 |
| 0 2 0 | 6.7066 | 13.19 | 2 | 87.6 | 5.2 | 24.8 | 18.9 |
| 1 1 1 | 5.4379 | 16.29 | 4 | 209.5 | 38.6 | 25.2 | 25.7 |
| 1 1 −1 | 5.4355 | 16.29 | 4 | 62.7 | 3.5 | 29.3 | 34.8 |
| 0 2 2 | 5.0460 | 17.56 | 4 | 85.7 | 5.5 | 11.7 | 4.8 |
| 1 1 2 | 4.6333 | 19.14 | 4 | 178.0 | 20.0 | 3.8 | 0.4 |
| 1 1 −2 | 4.6303 | 19.15 | 4 | 157.8 | 15.7 | 6.6 | 1.3 |
| 1 1 3 | 3.8385 | 23.15 | 4 | 18.4 | 0.1 | 18.3 | 6.8 |
| 1 1 −3 | 3.8360 | 23.17 | 4 | 216.9 | 20.0 | 21.0 | 9.0 |
| 1 3 1 | 3.5741 | 24.89 | 4 | 231.9 | 19.7 | 22.7 | 9.2 |
| 0 4 0 | 3.3533 | 26.56 | 2 | 510.9 | 41.6 | 57.9 | 26.3 |
| 0 2 4 | 3.3260 | 26.78 | 4 | 564.8 | 100.0 | 68.5 | 72.5 |
| 1 3 2 | 3.3141 | 26.88 | 4 | 272.9 | 23.2 | 39.0 | 23.3 |
| 1 3 −2 | 3.3130 | 26.89 | 4 | 318.9 | 31.6 | 47.1 | 34.0 |
| 2 0 0 | 3.2266 | 27.62 | 2 | 504.9 | 37.4 | 109.1 | 86.8 |
| 1 1 4 | 3.1997 | 27.86 | 4 | 202.5 | 11.8 | 38.2 | 21.0 |
| 1 1 −4 | 3.1978 | 27.88 | 4 | 181.5 | 9.5 | 39.9 | 22.9 |
| 0 4 2 | 3.0719 | 29.04 | 4 | 160.5 | 6.8 | 31.4 | 13.1 |
| 1 3 −3 | 2.9824 | 29.94 | 4 | 159.5 | 6.3 | 8.9 | 1.0 |
| 2 0 2 | 2.9744 | 30.02 | 2 | 274.9 | 9.3 | 31.5 | 6.2 |
| 2 0 −2 | 2.9728 | 30.04 | 2 | 276.3 | 9.4 | 23.8 | 3.5 |
| 2 2 0 | 2.9076 | 30.73 | 4 | 243.4 | 13.9 | 17.4 | 3.6 |
| 0 4 3 | 2.8031 | 31.90 | 4 | 57.3 | 0.7 | 18.8 | 3.9 |
| 2 2 2 | 2.7190 | 32.92 | 4 | 252.0 | 12.8 | 8.5 | 0.8 |
| 2 2 −2 | 2.7178 | 32.93 | 4 | 238.6 | 11.5 | 3.3 | 0.1 |
| 1 1 5 | 2.7116 | 33.01 | 4 | 160.8 | 5.2 | 24.8 | 6.4 |
| 1 3 4 | 2.6524 | 33.77 | 4 | 137.5 | 3.6 | 25.2 | 6.3 |
| 1 3 −4 | 2.6513 | 33.78 | 4 | 145.8 | 4.0 | 26.0 | 6.8 |
| 2 2 −3 | 2.5261 | 35.51 | 4 | 45.5 | 0.4 | 23.4 | 5.0 |
| 0 4 4 | 2.5230 | 35.55 | 4 | 79.0 | 1.1 | 55.6 | 28.1 |
| 2 0 −4 | 2.4668 | 36.39 | 2 | 200.3 | 3.2 | 10.2 | 0.5 |
| 0 2 6 | 2.3864 | 37.66 | 4 | 113.0 | 1.9 | 27.1 | 6.0 |
| 1 5 2 | 2.3572 | 38.15 | 4 | 197.0 | 5.7 | 65.0 | 33.8 |
| 1 5 −2 | 2.3568 | 38.15 | 4 | 159.6 | 3.7 | 46.4 | 17.2 |
| 1 3 5 | 2.3540 | 38.20 | 4 | 134.6 | 2.6 | 21.4 | 3.7 |
| 1 1 6 | 2.3386 | 38.46 | 4 | 160.9 | 3.7 | 84.4 | 56.2 |
| 1 1 −6 | 2.3375 | 38.48 | 4 | 193.4 | 5.4 | 55.8 | 24.5 |
| 2 4 0 | 2.3251 | 38.70 | 4 | 247.3 | 8.6 | 111.6 | 97.1 |
| 2 2 4 | 2.3166 | 38.84 | 4 | 250.4 | 8.8 | 43.2 | 14.4 |
| 2 2 −4 | 2.3152 | 38.87 | 4 | 220.0 | 6.8 | 83.1 | 53.3 |
| 2 4 1 | 2.2989 | 39.15 | 4 | 32.3 | 0.1 | 23.5 | 4.2 |
| 2 4 −1 | 2.2986 | 39.16 | 4 | 9.1 | 0.0 | 46.9 | 16.7 |
| 0 6 0 | 2.2355 | 40.31 | 2 | 73.5 | 0.3 | 43.3 | 6.8 |
| 1 5 3 | 2.2290 | 40.43 | 4 | 54.0 | 0.4 | 68.0 | 33.3 |
| 1 5 −3 | 2.2285 | 40.44 | 4 | 236.8 | 7.2 | 6.7 | 0.3 |
| 2 4 2 | 2.2252 | 40.51 | 4 | 210.6 | 5.7 | 32.8 | 7.7 |
| 2 4 −2 | 2.2245 | 40.52 | 4 | 192.3 | 4.7 | 36.3 | 9.4 |
| 0 6 2 | 2.1460 | 42.07 | 4 | 121.6 | 1.7 | 30.5 | 6.2 |
| 2 4 −3 | 2.1157 | 42.70 | 4 | 114.8 | 1.5 | 37.8 | 9.3 |
| 2 2 5 | 2.1099 | 42.83 | 4 | 46.7 | 0.2 | 28.9 | 5.4 |
| 2 2 −5 | 2.1085 | 42.86 | 4 | 88.2 | 0.9 | 48.4 | 15.2 |
| 3 1 1 | 2.1040 | 42.95 | 4 | 37.8 | 0.2 | 54.2 | 19.0 |
| 1 3 6 | 2.0974 | 43.09 | 4 | 195.7 | 4.3 | 34.4 | 7.6 |
| 1 3 −6 | 2.0966 | 43.11 | 4 | 185.4 | 3.8 | 66.7 | 28.6 |
| 1 5 −4 | 2.0798 | 43.48 | 4 | 60.1 | 0.4 | 35.4 | 7.9 |
| 1 1 7 | 2.0489 | 44.17 | 4 | 56.2 | 0.3 | 43.7 | 11.8 |
| 1 1 −7 | 2.0480 | 44.19 | 4 | 187.6 | 3.7 | 34.0 | 7.1 |
| 0 6 3 | 2.0479 | 44.19 | 4 | 110.7 | 1.3 | 47.7 | 14.0 |
| 3 1 2 | 2.0471 | 44.21 | 4 | 206.8 | 4.5 | 73.5 | 33.2 |
| 3 1 −2 | 2.0463 | 44.23 | 4 | 181.3 | 3.5 | 29.1 | 5.2 |
| 2 0 6 | 2.0030 | 45.23 | 2 | 252.8 | 3.2 | 41.7 | 5.1 |
| 2 0 −6 | 2.0016 | 45.27 | 2 | 239.4 | 2.9 | 34.2 | 3.5 |
| 2 4 4 | 1.9880 | 45.60 | 4 | 216.1 | 4.6 | 40.3 | 9.5 |
| 2 4 −4 | 1.9871 | 45.62 | 4 | 210.5 | 4.3 | 44.5 | 11.5 |
| 3 1 3 | 1.9616 | 46.24 | 4 | 234.5 | 5.2 | 65.3 | 24.3 |
| 3 1 −3 | 1.9606 | 46.27 | 4 | 25.9 | 0.1 | 25.0 | 3.6 |
| 0 6 4 | 1.9307 | 47.03 | 4 | 409.7 | 15.3 | 134.5 | 100.0 |
| 1 5 5 | 1.9266 | 47.13 | 4 | 214.1 | 4.2 | 16.8 | 1.6 |
| 3 3 −1 | 1.9229 | 47.23 | 4 | 257.6 | 6.0 | 62.1 | 21.2 |
| 2 2 6 | 1.9193 | 47.33 | 4 | 172.3 | 2.7 | 28.1 | 4.3 |
| 0 0 8 | 1.9151 | 47.43 | 2 | 390.7 | 6.8 | 95.7 | 24.9 |
| 1 3 7 | 1.8808 | 48.35 | 4 | 49.3 | 0.2 | 25.4 | 3.4 |
| 1 3 −7 | 1.8801 | 48.37 | 4 | 265.8 | 6.1 | 78.2 | 32.3 |
| 3 3 2 | 1.8795 | 48.39 | 4 | 289.1 | 7.2 | 63.3 | 21.1 |
| 3 3 −2 | 1.8789 | 48.41 | 4 | 237.9 | 4.8 | 53.9 | 15.3 |
| 3 1 −4 | 1.8569 | 49.02 | 4 | 152.6 | 1.9 | 41.3 | 8.8 |
| 2 6 0 | 1.8376 | 49.57 | 4 | 138.5 | 1.6 | 44.0 | 9.8 |
| 1 7 1 | 1.8239 | 49.96 | 4 | 291.6 | 6.8 | 62.4 | 19.4 |
| 1 1 8 | 1.8194 | 50.10 | 4 | 229.1 | 4.2 | 46.9 | 10.9 |
| 1 1 −8 | 1.8187 | 50.12 | 4 | 224.4 | 4.0 | 35.9 | 6.4 |
| 3 3 3 | 1.8126 | 50.30 | 4 | 111.4 | 1.0 | 35.5 | 6.2 |
| 2 6 2 | 1.7871 | 51.07 | 4 | 224.8 | 3.8 | 31.8 | 4.9 |
| 1 7 2 | 1.7864 | 51.09 | 4 | 243.0 | 4.5 | 29.6 | 4.2 |
| 1 7 −2 | 1.7862 | 51.09 | 4 | 337.6 | 8.6 | 53.2 | 13.6 |
| 1 5 6 | 1.7782 | 51.34 | 4 | 245.9 | 4.5 | 50.8 | 12.3 |
| 1 5 −6 | 1.7777 | 51.35 | 4 | 314.2 | 7.4 | 61.7 | 18.2 |
| 2 2 7 | 1.7492 | 52.26 | 4 | 56.2 | 0.2 | 40.0 | 7.4 |
| 3 1 −5 | 1.7450 | 52.39 | 4 | 192.1 | 2.6 | 29.5 | 4.0 |
| 3 3 4 | 1.7300 | 52.88 | 4 | 130.6 | 1.2 | 29.5 | 4.0 |
| 3 3 −4 | 1.7291 | 52.91 | 4 | 105.2 | 0.8 | 31.4 | 4.5 |
| 2 4 6 | 1.7196 | 53.22 | 4 | 259.9 | 4.7 | 11.6 | 0.6 |
| 2 4 −6 | 1.7187 | 53.25 | 4 | 258.7 | 4.6 | 20.1 | 1.8 |
| 1 3 8 | 1.6987 | 53.93 | 4 | 238.8 | 3.8 | 53.1 | 12.4 |
| 0 4 8 | 1.6630 | 55.19 | 4 | 377.9 | 9.1 | 94.3 | 37.7 |
| 1 7 4 | 1.6564 | 55.43 | 4 | 100.1 | 0.6 | 30.4 | 3.9 |
| 3 5 −2 | 1.6391 | 56.06 | 4 | 249.4 | 3.8 | 21.8 | 2.0 |
| 3 3 −5 | 1.6377 | 56.12 | 4 | 178.7 | 2.0 | 34.2 | 4.8 |
| 4 0 0 | 1.6133 | 57.04 | 2 | 568.0 | 9.5 | 159.9 | 51.5 |
| 4 0 −1 | 1.6043 | 57.39 | 2 | 115.8 | 0.4 | 40.2 | 3.2 |
| 3 5 3 | 1.5946 | 57.77 | 4 | 271.1 | 4.2 | 39.7 | 6.2 |
| 2 4 7 | 1.5941 | 57.79 | 4 | 91.7 | 0.5 | 63.1 | 15.7 |
| 3 5 −3 | 1.5940 | 57.79 | 4 | 30.3 | 0.1 | 34.1 | 4.6 |
| 4 0 −2 | 1.5784 | 58.42 | 2 | 89.8 | 0.2 | 45.6 | 4.0 |
| 1 3 9 | 1.5449 | 59.82 | 4 | 190.7 | 1.9 | 36.4 | 5.0 |
| 3 3 6 | 1.5444 | 59.84 | 4 | 155.8 | 1.3 | 60.1 | 13.5 |
| 3 3 −6 | 1.5434 | 59.88 | 4 | 193.7 | 2.0 | 66.5 | 16.5 |
| 0 8 4 | 1.5359 | 60.20 | 4 | 87.6 | 0.4 | 30.7 | 3.5 |
| 0 4 9 | 1.5179 | 60.99 | 4 | 111.5 | 0.6 | 41.4 | 6.2 |
| 1 5 −8 | 1.5149 | 61.12 | 4 | 105.2 | 0.6 | 32.8 | 3.9 |
| 4 2 −3 | 1.4991 | 61.84 | 4 | 73.8 | 0.3 | 31.5 | 3.5 |
| 0 2 10 | 1.4936 | 62.09 | 4 | 73.1 | 0.3 | 39.5 | 5.5 |
| 1 7 6 | 1.4913 | 62.20 | 4 | 163.2 | 1.3 | 33.1 | 3.9 |
| 2 6 −6 | 1.4912 | 62.20 | 4 | 101.2 | 0.5 | 30.6 | 3.3 |
| 1 7 −6 | 1.4910 | 62.21 | 4 | 102.3 | 0.5 | 43.7 | 6.7 |
| 2 8 0 | 1.4878 | 62.36 | 4 | 84.2 | 0.3 | 66.5 | 15.6 |
| 1 1 10 | 1.4818 | 62.64 | 4 | 232.0 | 2.6 | 43.7 | 6.7 |
| 1 1 −10 | 1.4813 | 62.67 | 4 | 233.2 | 2.6 | 64.8 | 14.7 |
| 3 5 5 | 1.4723 | 63.10 | 4 | 73.7 | 0.3 | 41.2 | 5.9 |
| 2 8 −2 | 1.4604 | 63.67 | 4 | 70.0 | 0.2 | 45.5 | 7.1 |
| 0 6 8 | 1.4544 | 63.96 | 4 | 99.0 | 0.4 | 50.6 | 8.7 |
| 4 4 0 | 1.4538 | 63.99 | 4 | 370.9 | 6.3 | 48.6 | 8.0 |
| 4 2 4 | 1.4519 | 64.08 | 4 | 408.7 | 7.6 | 61.9 | 12.9 |
| 3 3 7 | 1.4516 | 64.10 | 4 | 221.4 | 2.2 | 36.5 | 4.5 |
| 4 2 −4 | 1.4512 | 64.12 | 4 | 419.3 | 8.0 | 67.8 | 15.6 |
| 1 9 −1 | 1.4456 | 64.40 | 4 | 85.7 | 0.3 | 33.9 | 3.9 |
| 3 7 0 | 1.4308 | 65.15 | 4 | 56.4 | 0.1 | 33.3 | 3.7 |
| 1 9 2 | 1.4268 | 65.35 | 4 | 251.8 | 2.8 | 47.4 | 7.4 |
| 1 9 −2 | 1.4267 | 65.36 | 4 | 173.7 | 1.3 | 56.8 | 10.6 |
| 3 7 1 | 1.4247 | 65.46 | 4 | 117.6 | 0.6 | 41.3 | 5.6 |
| 3 7 −1 | 1.4245 | 65.47 | 4 | 284.2 | 3.5 | 79.9 | 21.0 |
| 3 1 8 | 1.4228 | 65.56 | 4 | 208.7 | 1.9 | 45.1 | 6.7 |
| 3 1 −8 | 1.4218 | 65.61 | 4 | 178.7 | 1.4 | 35.1 | 4.0 |
| 1 3 −10 | 1.4139 | 66.02 | 4 | 250.1 | 2.7 | 67.0 | 14.6 |
| 1 7 −7 | 1.4069 | 66.39 | 4 | 230.9 | 2.2 | 61.9 | 12.3 |
| 3 7 2 | 1.4066 | 66.41 | 4 | 298.2 | 3.7 | 47.5 | 7.3 |
| 3 7 −2 | 1.4064 | 66.42 | 4 | 239.4 | 2.4 | 91.0 | 26.6 |
| 3 5 6 | 1.4028 | 66.61 | 4 | 316.3 | 4.2 | 129.4 | 53.6 |
| 3 5 −6 | 1.4021 | 66.65 | 4 | 231.1 | 2.2 | 75.2 | 18.1 |
| 4 4 −3 | 1.3980 | 66.87 | 4 | 67.6 | 0.2 | 31.7 | 3.2 |
| 1 9 −3 | 1.3967 | 66.94 | 4 | 287.0 | 3.4 | 102.1 | 33.2 |
| 4 2 5 | 1.3967 | 66.94 | 4 | 63.5 | 0.2 | 53.0 | 8.9 |
| 4 2 −5 | 1.3958 | 66.99 | 4 | 146.5 | 0.9 | 98.9 | 31.1 |
| 0 4 10 | 1.3935 | 67.11 | 4 | 168.9 | 1.2 | 39.0 | 4.8 |
| 2 0 10 | 1.3844 | 67.62 | 2 | 55.5 | 0.1 | 47.3 | 3.5 |
| 3 7 −3 | 1.3776 | 68.00 | 4 | 119.6 | 0.6 | 56.3 | 9.9 |
| 2 4 9 | 1.3739 | 68.21 | 4 | 84.4 | 0.3 | 69.9 | 15.2 |
| 1 9 4 | 1.3579 | 69.12 | 4 | 113.4 | 0.5 | 50.0 | 7.6 |
| 1 9 −4 | 1.3578 | 69.13 | 4 | 41.8 | 0.1 | 34.0 | 3.5 |
| 0 6 9 | 1.3544 | 69.33 | 4 | 112.9 | 0.5 | 37.0 | 4.2 |
| 1 1 −11 | 1.3543 | 69.33 | 4 | 193.9 | 1.4 | 40.5 | 5.0 |

### Limits

Texture, absorption, anomalous scattering and diffuse scattering are left out. The neutron pattern is the nuclei's alone, with no magnetic lines. Neutrons are strongly absorbed by natural Eu, and that absorption is left out. With the force constants interpolated between the supercell's own wave vectors, S2 has imaginary modes down to 0.21i THz, which are left out of any sum that meets them. At q = (−1/21, 1/21, −1/7) in the conventional cell's reciprocal axes, interpolation gives 0.21i THz, and a supercell that holds that wave vector gives 0.34 THz. So that mode is an artefact of the interpolation. No separate long-range electric term is added to the phonons, so the splitting of longitudinal from transverse optical modes is missing at Γ and rough near it.

DFT did not finish relaxing S2, so its peaks' angles, and their shifts in the learned potential's cell, are for a cell that isn't at DFT's minimum.

## Optical properties of EuAs3W3O18 in polymorph S2

It is one ordered structure, in space group C2.

#### Set-up

The cell has 50 atoms, and these vectors in Å, which fix the axes x, y and z and all fractional coordinates: a₁ = (-6.4379, 0.0000, -0.0089); a₂ = (-3.2189, 6.6778, -0.0044); a₃ = (0.0153, 0.0000, -15.2845). The ground state is that of r²SCAN+rVV10 in VASP, at 600 eV on a 3×3×1 mesh, with 424 valence electrons. A Hubbard U − J of 7.5 eV on the f shell of Eu is added, as calculated in VASP for this composition, chosen within the range tried to match HSE06's gap, and the structure is kept as it was relaxed, without a U and with the relaxation's own spins. The spins are in the lowest collinear order that was found for a cell of 50 atoms, with opposed sublattices.

```
       N       E                     dE             d eps       ncg     rms          rms(c)
DAV:   1     0.132642608948E+05    0.13264E+05   -0.13997E+05  7464   0.577E+03
DAV:   2     0.356912338475E+04   -0.96951E+04   -0.88525E+04  4472   0.165E+03
DAV:   3    -0.230862666524E+03   -0.38000E+04   -0.34919E+04  5688   0.626E+02
DAV:   4    -0.934409135408E+03   -0.70355E+03   -0.67634E+03  5912   0.278E+02
DAV:   5    -0.983629547736E+03   -0.49220E+02   -0.48387E+02  6192   0.782E+01
DAV:   6    -0.986279553608E+03   -0.26500E+01   -0.26254E+01  6880   0.171E+01    0.131E+02
DAV:   7    -0.797721392836E+03    0.18856E+03   -0.72159E+01  7624   0.419E+01    0.113E+02
DAV:   8    -0.784752666622E+03    0.12969E+02   -0.10774E+02  7368   0.644E+01    0.981E+01
DAV:   9    -0.786902153766E+03   -0.21495E+01   -0.10927E+01  6336   0.140E+01    0.642E+01
DAV:  10    -0.787688686715E+03   -0.78653E+00   -0.28877E+00  7344   0.701E+00    0.359E+01
DAV:  11    -0.788585033065E+03   -0.89635E+00   -0.15063E+00  7088   0.521E+00    0.192E+01
DAV:  12    -0.788084343396E+03    0.50069E+00   -0.20012E+00  7624   0.692E+00    0.721E+00
DAV:  13    -0.788128122517E+03   -0.43779E-01   -0.18841E-01  7144   0.153E+00    0.524E+00
DAV:  14    -0.788138033123E+03   -0.99106E-02   -0.44653E-02  8144   0.909E-01    0.300E+00
DAV:  15    -0.788141486776E+03   -0.34537E-02   -0.14424E-02  7736   0.487E-01    0.195E+00
DAV:  16    -0.788144904235E+03   -0.34175E-02   -0.10030E-02  7808   0.671E-01    0.107E+00
DAV:  17    -0.788148450791E+03   -0.35466E-02   -0.42690E-03  7760   0.405E-01    0.383E-01
DAV:  18    -0.788150098895E+03   -0.16481E-02   -0.19204E-03  7856   0.195E-01    0.308E-01
DAV:  19    -0.788150855303E+03   -0.75641E-03   -0.57706E-04  7672   0.104E-01    0.277E-01
DAV:  20    -0.788152536214E+03   -0.16809E-02   -0.29190E-04  6784   0.161E-01    0.250E-01
DAV:  21    -0.788157340862E+03   -0.48046E-02   -0.11609E-03  6568   0.465E-01    0.158E-01
DAV:  22    -0.788161503180E+03   -0.41623E-02   -0.15907E-03  6864   0.468E-01    0.200E-01
DAV:  23    -0.788164068398E+03   -0.25652E-02   -0.14454E-03  6768   0.334E-01    0.248E-01
DAV:  24    -0.788164518000E+03   -0.44960E-03   -0.51718E-04  5736   0.968E-02    0.268E-01
DAV:  25    -0.788165364216E+03   -0.84622E-03   -0.87463E-05  4304   0.125E-01    0.255E-01
DAV:  26    -0.788169366327E+03   -0.40021E-02   -0.27189E-03  5776   0.736E-01    0.343E-01
DAV:  27    -0.788170897464E+03   -0.15311E-02   -0.20607E-03  6688   0.464E-01    0.265E-01
DAV:  28    -0.788171288994E+03   -0.39153E-03   -0.94473E-04  6192   0.176E-01    0.226E-01
DAV:  29    -0.788171653762E+03   -0.36477E-03   -0.23477E-04  4608   0.190E-01    0.221E-01
DAV:  30    -0.788172026194E+03   -0.37243E-03   -0.47904E-04  6000   0.293E-01    0.238E-01
DAV:  31    -0.788172051076E+03   -0.24882E-04   -0.39344E-04  5608   0.103E-01    0.145E-01
DAV:  32    -0.788172068896E+03   -0.17820E-04   -0.41105E-05  4080   0.387E-02    0.114E-01
DAV:  33    -0.788172102328E+03   -0.33432E-04   -0.37002E-05  3800   0.882E-02    0.685E-02
DAV:  34    -0.788172104616E+03   -0.22881E-05   -0.19738E-05  3456   0.431E-02
   1 F= -.78817210E+03 E0= -.78817210E+03  d E =-.147127E-19  mag=    -0.0000
```

Its density was then held while many empty bands were found on other meshes. ε₂ is the sum of the squared dipoles of all the vertical transitions at each energy, broadened by Gaussians of 0.1 eV, since tetrahedra need too much memory in so large a cell. This treats electrons and holes as independent, so it has no excitons, no local fields and no transitions that need a phonon. These are the optical run's main settings.

```
ENCUT = 600
NBANDS = 403
ISMEAR = 0
SIGMA = 0.1
ISPIN = 2
LDAU = True
LDAUL = -1 -1 3 -1
LDAUU = 0.0 0.0 7.5 0.0
METAGGA = R2SCAN
LUSE_VDW = True
BPARAM = 11.95
CPARAM = 0.0093
ICHARG = 11
LOPTICS = True
OMEGAMAX = 120
NEDOS = 12001
CSHIFT = 1e-06
```

#### Convergence

On the 2×2×1 mesh VASP's real part begins with the static tensor:

```
  frequency dependent      REAL DIELECTRIC FUNCTION (independent particle, no local field effects) density-density
     E(ev)        X           Y           Z
    0.000000    4.052336    4.383140    4.110256
```

On the 3×3×2 mesh VASP's real part begins with the static tensor:

```
  frequency dependent      REAL DIELECTRIC FUNCTION (independent particle, no local field effects) density-density
     E(ev)        X           Y           Z
    0.000000    3.989892    4.378956    4.118142
```

| Mesh | Distinct points | Bands | Complete to (eV) | Least direct gap (eV) | ε₁(0) along x | Along y | Along z | Mean |
| --- | --- | --- | --- | --- | --- | --- | --- | --- |
| 2×2×1 | 3 | 408 | 24.56 | 3.430 | 4.052 | 4.383 | 4.110 | 4.182 |
| 3×3×2 | 8 | 416 | 25.12 | 3.458 | 3.990 | 4.379 | 4.118 | 4.162 |

A run is complete up to its top band's lowest level, measured from the valence top. VASP rounds the number of bands up to suit its processors, so two meshes can have unlike numbers. The finer mesh is the one used from here on. As a check, the static limit was also summed directly from the dipoles at the mesh's points, as ε = 1 + (8π e²/V) Σ w r²/ΔE, where r² is the squared dipole as a mean over x, y and z, with e² = 14.400 eV Å, V = 657.10 Å³ and w each point's weight with its spins. That gives 4.162, against 4.162 from VASP. Up to 22 eV, where both runs are complete, this sum is 4.012 on the coarser mesh and 3.982 on the finer. The table shows how this sum and the oscillator strengths build up with the transitions' energy.

| Up to (eV) | ε₁(0) so far | Electrons' worth of strength |
| --- | --- | --- |
| 4 | 1.022 | 0.15 |
| 5 | 1.340 | 3.45 |
| 6 | 1.937 | 12.03 |
| 7 | 2.299 | 19.22 |
| 8 | 2.525 | 25.26 |
| 9 | 2.766 | 33.58 |
| 10 | 3.000 | 43.66 |
| 11 | 3.204 | 54.33 |
| 12 | 3.363 | 64.33 |
| 14 | 3.564 | 80.31 |
| 16 | 3.700 | 94.82 |
| 18 | 3.815 | 110.59 |
| 20 | 3.910 | 126.92 |
| 22 | 3.982 | 142.04 |
| 24 | 4.038 | 156.14 |
| 26 | 4.080 | 168.63 |
| 28 | 4.108 | 178.05 |
| 30 | 4.123 | 184.03 |
| all | 4.162 | 219.36 |

A complete set of bands would give about the cell's 424 electrons, so 205 are missing, all in transitions above 25.12 eV. One electron's strength at the energy ΔE adds (4π e² ħ²/mV)/ΔE² = 2.10 eV²/ΔE² to the static permittivity. So the permittivity here is too low, by at most 205 × 2.10/25.12² = 0.68, and by less as far as those transitions lie higher.

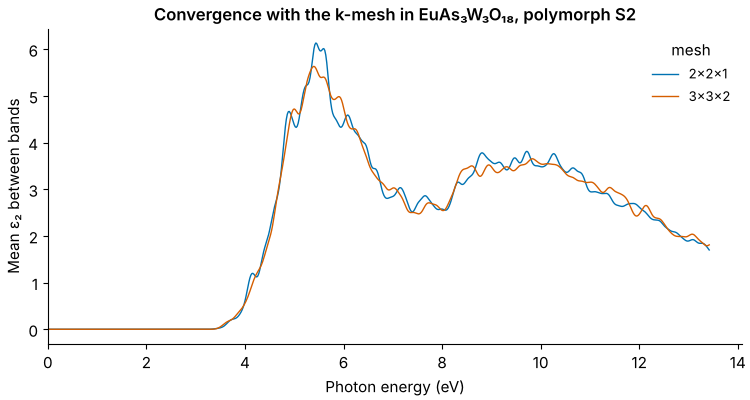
The mean ε₂ of transitions between bands on each k-mesh, as calculated, with no shift and no further smoothing.

#### The gap

The band edges were sought on the finer mesh and in a further run at the held density, at Γ and at the points where the band edges lay without a U. These are VASP's levels in eV round the gap, where the edges and the least direct gap lie.

```
 spin component 1
 k-point     2 :       0.0000    0.0000    0.0000
  band No.  band energies     occupation
    211       1.7119      1.00000
    212       1.8159      1.00000
    213       5.3618      0.00000
    214       5.5176      0.00000
 spin component 2
 k-point     3 :       0.5000    0.0000    0.0000
  band No.  band energies     occupation
    211       1.7163      1.00000
    212       1.7674      1.00000
    213       5.1972      0.00000
    214       5.2733      0.00000
```

So r²SCAN+rVV10+U has the valence top at Γ, spin 1 and the conduction bottom at (0.5, 0, 0), spin 2, and its gap is 5.1972 − 1.8159 = 3.381 eV. The least direct gap is 3.430 eV, at (0.5, 0, 0), spin 2.

A semilocal functional tends to make gaps too narrow, so the levels were calculated again in the hybrid HSE06, with no U. A gap needs fewer k-points than a spectrum does. It was run at 500 eV on a 3×2×1 mesh, with the points where the band edges lay without a U added at no weight where the mesh lacks them. r²SCAN+U was run first with the same settings and no rVV10, to give the starting orbitals and a gap to compare with.

```
 spin component 1
 k-point     1 :       0.0000    0.0000    0.0000
  band No.  band energies     occupation
    211       1.7255      1.00000
    212       1.8290      1.00000
    213       5.3586      0.00000
    214       5.5378      0.00000
 k-point     2 :       0.3333    0.0000    0.0000
  band No.  band energies     occupation
    211       1.7389      1.00000
    212       1.7978      1.00000
    213       5.2947      0.00000
    214       5.3663      0.00000
 k-point     3 :       0.0000    0.5000    0.0000
  band No.  band energies     occupation
    211       1.6971      1.00000
    212       1.7782      1.00000
    213       5.3852      0.00000
    214       5.5549      0.00000
 k-point     4 :       0.3333    0.5000    0.0000
  band No.  band energies     occupation
    211       1.7202      1.00000
    212       1.7859      1.00000
    213       5.2907      0.00000
    214       5.3615      0.00000
 k-point     5 :       0.5000    0.0000    0.0000
  band No.  band energies     occupation
    211       1.7254      1.00000
    212       1.7845      1.00000
    213       5.2363      0.00000
    214       5.3281      0.00000
 spin component 2
 k-point     1 :       0.0000    0.0000    0.0000
  band No.  band energies     occupation
    211       1.7261      1.00000
    212       1.8264      1.00000
    213       5.2743      0.00000
    214       5.5183      0.00000
 k-point     2 :       0.3333    0.0000    0.0000
  band No.  band energies     occupation
    211       1.7375      1.00000
    212       1.7967      1.00000
    213       5.2487      0.00000
    214       5.3099      0.00000
 k-point     3 :       0.0000    0.5000    0.0000
  band No.  band energies     occupation
    211       1.6856      1.00000
    212       1.7770      1.00000
    213       5.2739      0.00000
    214       5.5525      0.00000
 k-point     4 :       0.3333    0.5000    0.0000
  band No.  band energies     occupation
    211       1.7243      1.00000
    212       1.7827      1.00000
    213       5.2439      0.00000
    214       5.3110      0.00000
 k-point     5 :       0.5000    0.0000    0.0000
  band No.  band energies     occupation
    211       1.7311      1.00000
    212       1.7812      1.00000
    213       5.2102      0.00000
    214       5.2805      0.00000
```

Its gap is 5.2102 − 1.8290 = 3.381 eV, and its least direct gap among these few points 3.429 eV. The hybrid then took these settings and cycles.

```
ENCUT = 500
NBANDS = 240
ISPIN = 2
GGA = PE
LHFCALC = True
HFSCREEN = 0.20787
PRECFOCK = Fast
```

```
       N       E                     dE             d eps       ncg     rms          rms(c)
DAV:   1    -0.524433589625E+03   -0.52443E+03   -0.14070E+01  7600   0.262E+01    0.149E+02
DAV:   2    -0.524576657160E+03   -0.14307E+00   -0.17520E+00  7600   0.588E+00    0.143E+02
DAV:   3    -0.524543585250E+03    0.33072E-01   -0.17050E-01  8208   0.195E+00    0.118E+02
DAV:   4    -0.524531943504E+03    0.11642E-01   -0.36182E-02  7376   0.756E-01    0.892E+01
DAV:   5    -0.524525273591E+03    0.66699E-02   -0.11434E-02  6912   0.440E-01    0.666E+01
DAV:   6    -0.524522244238E+03    0.30294E-02   -0.33095E-03  4064   0.268E-01    0.501E+01
DAV:   7    -0.524520893855E+03    0.13504E-02   -0.31447E-03  4208   0.181E-01    0.375E+01
DAV:   8    -0.524520145424E+03    0.74843E-03   -0.78521E-04  3216   0.152E-01    0.281E+01
DAV:   9    -0.524519747525E+03    0.39790E-03   -0.61013E-04  3024   0.131E-01
   1 F= -.52451975E+03 E0= -.52451975E+03  d E =-.364005E-46  mag=    -0.0000
```

These are its levels at every point that was run.

```
 spin component 1
 k-point     1 :       0.0000    0.0000    0.0000
  band No.  band energies     occupation
    211       0.9532      1.00000
    212       1.0887      1.00000
    213       4.4225      0.00000
    214       5.8970      0.00000
 k-point     2 :       0.3333    0.0000    0.0000
  band No.  band energies     occupation
    211       0.9707      1.00000
    212       1.0474      1.00000
    213       4.4273      0.00000
    214       5.6677      0.00000
 k-point     3 :       0.0000    0.5000    0.0000
  band No.  band energies     occupation
    211       0.9305      1.00000
    212       1.0144      1.00000
    213       4.4352      0.00000
    214       5.9136      0.00000
 k-point     4 :       0.3333    0.5000    0.0000
  band No.  band energies     occupation
    211       0.9620      1.00000
    212       1.0263      1.00000
    213       4.4305      0.00000
    214       5.6554      0.00000
 k-point     5 :       0.5000    0.0000    0.0000
  band No.  band energies     occupation
    211       0.9680      1.00000
    212       1.0267      1.00000
    213       4.4288      0.00000
    214       5.6000      0.00000
 spin component 2
 k-point     1 :       0.0000    0.0000    0.0000
  band No.  band energies     occupation
    211       0.9529      1.00000
    212       1.0741      1.00000
    213       4.3154      0.00000
    214       5.8797      0.00000
 k-point     2 :       0.3333    0.0000    0.0000
  band No.  band energies     occupation
    211       0.9701      1.00000
    212       1.0384      1.00000
    213       4.3108      0.00000
    214       5.6588      0.00000
 k-point     3 :       0.0000    0.5000    0.0000
  band No.  band energies     occupation
    211       0.9068      1.00000
    212       1.0096      1.00000
    213       4.3186      0.00000
    214       5.9129      0.00000
 k-point     4 :       0.3333    0.5000    0.0000
  band No.  band energies     occupation
    211       0.9678      1.00000
    212       1.0185      1.00000
    213       4.3124      0.00000
    214       5.6509      0.00000
 k-point     5 :       0.5000    0.0000    0.0000
  band No.  band energies     occupation
    211       0.9760      1.00000
    212       1.0158      1.00000
    213       4.3097      0.00000
    214       5.5931      0.00000
```

The valence top lies at Γ in spin 1 and the conduction bottom at (0.5, 0, 0) in spin 2, so the gap is 4.3097 − 1.0887 = 3.221 eV. Among these points the least direct gap is 3.241 eV, at Γ. At the same settings the hybrid thus changes the gap by -0.160 eV. Those settings, with no rVV10, a lower cutoff and fewer points, take the gap from r²SCAN+rVV10+U's 3.381 to 3.381 eV, which no error bar here covers. Against the gap of the spectrum's own bands, HSE06's lies 3.3813 − 3.2210 = 0.1603 eV lower. Moving all their empty levels down by that puts their least direct gap at 3.430 − 0.160 = 3.27 eV.

U was chosen so that r²SCAN+U gives HSE06's gap in this composition, so the two gaps agree largely by construction.

These are the gaps within each spin, from the levels of those two runs.

| Spin | r²SCAN+U (eV) | HSE06 (eV) | Change |
| --- | --- | --- | --- |
| 1 | 3.407 | 3.334 | -0.073 |
| 2 | 3.384 | 3.236 | -0.148 |

For an error bar both were run again on a 2×2×1 mesh. First r²SCAN+U, then HSE06:

```
 spin component 1
 k-point     1 :       0.0000    0.0000    0.0000
  band No.  band energies     occupation
    211       1.7276      1.00000
    212       1.8293      1.00000
    213       5.3631      0.00000
    214       5.5373      0.00000
 spin component 2
 k-point     2 :       0.5000    0.0000    0.0000
  band No.  band energies     occupation
    211       1.7291      1.00000
    212       1.7821      1.00000
    213       5.2108      0.00000
    214       5.2815      0.00000
```

```
 spin component 1
 k-point     1 :       0.0000    0.0000    0.0000
  band No.  band energies     occupation
    211       0.9524      1.00000
    212       1.0878      1.00000
    213       4.4213      0.00000
    214       5.8974      0.00000
 spin component 2
 k-point     2 :       0.5000    0.0000    0.0000
  band No.  band energies     occupation
    211       0.9751      1.00000
    212       1.0151      1.00000
    213       4.3088      0.00000
    214       5.5933      0.00000
```

Here the gaps are 5.2108 − 1.8293 = 3.381 eV and 4.3088 − 1.0878 = 3.221 eV, so the hybrid's change is -0.160 eV. HSE06's gaps on the two meshes differ by |3.2210 − 3.2210| = 0.0000 eV.

Heavy atoms' orbitals make up part of the band edges, but the run with spin–orbit coupling gave no result, because the electrons didn't settle.

#### Which transitions are allowed

A transition's oscillator strength along an axis is f = ΔE |r|² / (ħ²/2m), with r the dipole between its two states, read from VASP's file WAVEDER. It is added up over degenerate levels, for one spin. ħ²/2m is 3.810 eV Å². Here and below, physical constants are CODATA's. V1 is the highest filled band and C1 the lowest empty one. Here a transition counts as allowed if f reaches 0.05 along some axis, as forbidden if it stays under 0.001, and as weak in between. These are the lowest at the points of the further run, among those from at most the 11 highest filled bands to at most the 7 lowest empty ones, with r²SCAN+rVV10+U's own energies.

At (-0.333, 0.333, 0):

| ΔE (eV) | Spin | From | To | r² along x, y, z (Å²) | f along x | f along y | f along z | Kind |
| --- | --- | --- | --- | --- | --- | --- | --- | --- |
| 3.458 | 2 | V1 (O p 95%) | C1 (Eu f 54%, W d 30% and O p 10%) | 0.0001, 0.0001, 0.0013 | 0.0001 | 0.0001 | 0.0012 | weak |
| 3.493 | 1 | V1 (O p 95%) | C1 (W d 65% and O p 21%) | 0.0001, 0.0010, 0.0008 | 0.0001 | 0.0009 | 0.0007 | forbidden |
| 3.518 | 2 | V1 (O p 95%) | C2 (Eu f 45%, W d 36% and O p 13%) | 0.0001, 0.0008, 0.0000 | 0.0001 | 0.0007 | 0.0000 | forbidden |
| 3.531 | 2 | V2 (O p 94%) | C1 (Eu f 54%, W d 30% and O p 10%) | 0.0000, 0.0039, 0.0032 | 0.0000 | 0.0036 | 0.0030 | weak |
| 3.547 | 1 | V1 (O p 95%) | C2 (W d 57%, O p 21% and Eu f 12%) | 0.0000, 0.0110, 0.0013 | 0.0000 | 0.0102 | 0.0012 | weak |
| 3.560 | 2 | V1 (O p 95%) | C3 (W d 60% and O p 22%) | 0.0000, 0.0070, 0.0010 | 0.0000 | 0.0065 | 0.0009 | weak |
| 3.572 | 1 | V2 (O p 94%) | C1 (W d 65% and O p 21%) | 0.0006, 0.0019, 0.0000 | 0.0006 | 0.0018 | 0.0000 | weak |
| 3.591 | 2 | V2 (O p 94%) | C2 (Eu f 45%, W d 36% and O p 13%) | 0.0010, 0.0002, 0.0040 | 0.0010 | 0.0002 | 0.0038 | weak |
| 3.593 | 2 | V3 (O p 95%) | C1 (Eu f 54%, W d 30% and O p 10%) | 0.0000, 0.0004, 0.0000 | 0.0000 | 0.0004 | 0.0000 | forbidden |
| 3.611 | 1 | V1 (O p 95%) | C3 (Eu f 86%) | 0.0002, 0.0055, 0.0008 | 0.0002 | 0.0052 | 0.0008 | weak |
| 3.615 | 1 | V3 (O p 95%) | C1 (W d 65% and O p 21%) | 0.0002, 0.0000, 0.0007 | 0.0002 | 0.0000 | 0.0006 | forbidden |
| 3.627 | 1 | V2 (O p 94%) | C2 (W d 57%, O p 21% and Eu f 12%) | 0.0072, 0.0051, 0.0001 | 0.0068 | 0.0049 | 0.0001 | weak |

At Γ:

| ΔE (eV) | Spin | From | To | r² along x, y, z (Å²) | f along x | f along y | f along z | Kind |
| --- | --- | --- | --- | --- | --- | --- | --- | --- |
| 3.465 | 2 | V1 (O p 95%) | C1 (Eu f 97%) | 0.0000, 0.0001, 0.0000 | 0.0000 | 0.0001 | 0.0000 | forbidden |
| 3.546 | 1 | V1 (O p 94%) | C1 (Eu f 94%) | 0.0008, 0.0000, 0.0027 | 0.0007 | 0.0000 | 0.0025 | weak |
| 3.566 | 2 | V2 (O p 94%) | C1 (Eu f 97%) | 0.0000, 0.0000, 0.0000 | 0.0000 | 0.0000 | 0.0000 | forbidden |
| 3.579 | 2 | V3 (O p 94%) | C1 (Eu f 97%) | 0.0000, 0.0003, 0.0000 | 0.0000 | 0.0003 | 0.0000 | forbidden |
| 3.649 | 2 | V4 (O p 97%) | C1 (Eu f 97%) | 0.0017, 0.0000, 0.0018 | 0.0016 | 0.0000 | 0.0017 | weak |
| 3.650 | 1 | V2 (O p 93%) | C1 (Eu f 94%) | 0.0000, 0.0037, 0.0000 | 0.0000 | 0.0036 | 0.0000 | weak |
| 3.666 | 1 | V3 (O p 94%) | C1 (Eu f 94%) | 0.0004, 0.0000, 0.0139 | 0.0004 | 0.0000 | 0.0134 | weak |
| 3.684 | 2 | V1 (O p 95%) | C2 (W d 70% and O p 20%) | 0.0000, 0.0000, 0.0008 | 0.0000 | 0.0000 | 0.0008 | forbidden |
| 3.696 | 2 | V5+6 (O p 96%) | C1 (Eu f 97%) | 0.0014, 0.0002, 0.0002 | 0.0014 | 0.0002 | 0.0002 | weak |
| 3.702 | 1 | V1 (O p 94%) | C2 (W d 69% and O p 21%) | 0.0001, 0.0000, 0.0009 | 0.0001 | 0.0000 | 0.0009 | forbidden |
| 3.729 | 1 | V4 (O p 97%) | C1 (Eu f 94%) | 0.0000, 0.0006, 0.0000 | 0.0000 | 0.0006 | 0.0000 | forbidden |
| 3.745 | 2 | V7 (O p 96%) | C1 (Eu f 97%) | 0.0000, 0.0000, 0.0000 | 0.0000 | 0.0000 | 0.0000 | forbidden |

At (0.5, 0, 0):

| ΔE (eV) | Spin | From | To | r² along x, y, z (Å²) | f along x | f along y | f along z | Kind |
| --- | --- | --- | --- | --- | --- | --- | --- | --- |
| 3.430 | 2 | V1 (O p 95%) | C1 (W d 49%, Eu f 24% and O p 17%) | 0.0000, 0.0038, 0.0000 | 0.0000 | 0.0034 | 0.0000 | weak |
| 3.447 | 1 | V1 (O p 95%) | C1 (W d 62% and O p 21%) | 0.0000, 0.0069, 0.0005 | 0.0000 | 0.0063 | 0.0004 | weak |
| 3.481 | 2 | V2 (O p 94%) | C1 (W d 49%, Eu f 24% and O p 17%) | 0.0001, 0.0000, 0.0020 | 0.0001 | 0.0000 | 0.0019 | weak |
| 3.506 | 2 | V1 (O p 95%) | C2 (Eu f 57%, W d 28% and O p 10%) | 0.0001, 0.0030, 0.0000 | 0.0001 | 0.0027 | 0.0000 | weak |
| 3.507 | 1 | V2 (O p 94%) | C1 (W d 62% and O p 21%) | 0.0001, 0.0004, 0.0008 | 0.0001 | 0.0004 | 0.0008 | forbidden |
| 3.520 | 2 | V3 (O p 94%) | C1 (W d 49%, Eu f 24% and O p 17%) | 0.0000, 0.0000, 0.0010 | 0.0000 | 0.0000 | 0.0009 | forbidden |
| 3.539 | 1 | V1 (O p 95%) | C2 (W d 64% and O p 23%) | 0.0000, 0.0012, 0.0001 | 0.0000 | 0.0011 | 0.0001 | weak |
| 3.540 | 1 | V3 (O p 94%) | C1 (W d 62% and O p 21%) | 0.0003, 0.0006, 0.0006 | 0.0002 | 0.0006 | 0.0005 | forbidden |
| 3.557 | 2 | V2 (O p 94%) | C2 (Eu f 57%, W d 28% and O p 10%) | 0.0004, 0.0020, 0.0020 | 0.0003 | 0.0019 | 0.0019 | weak |
| 3.557 | 2 | V4 (O p 94%) | C1 (W d 49%, Eu f 24% and O p 17%) | 0.0002, 0.0000, 0.0023 | 0.0002 | 0.0000 | 0.0022 | weak |
| 3.558 | 2 | V1 (O p 95%) | C3 (W d 48%, Eu f 25% and O p 18%) | 0.0000, 0.0000, 0.0004 | 0.0000 | 0.0000 | 0.0004 | forbidden |
| 3.568 | 1 | V4 (O p 95%) | C1 (W d 62% and O p 21%) | 0.0001, 0.0003, 0.0005 | 0.0001 | 0.0003 | 0.0004 | forbidden |

The lowest transition, at (0.5, 0, 0), goes from O p 95% to W d 49%, Eu f 24% and O p 17%. It is weak, with f = 0.003 along y. None of the transitions listed is allowed.

#### The spectrum

These are rows of VASP's imaginary part, every 0.1 eV and then every 0.5, on the 3×3×2 mesh, from just under the gap, before any shift.

```
  frequency dependent IMAGINARY DIELECTRIC FUNCTION (independent particle, no local field effects) density-density
     E(ev)      X         Y         Z
    3.200000    0.000002    0.000006    0.000002
    3.300000    0.000219    0.000632    0.000272
    3.400000    0.005174    0.013613    0.006397
    3.500000    0.034104    0.080967    0.040421
    3.600000    0.093024    0.203817    0.099588
    3.700000    0.185223    0.261312    0.130839
    3.800000    0.408870    0.266733    0.149001
    3.900000    0.662910    0.334811    0.199912
    4.000000    0.878022    0.465688    0.311943
    4.100000    1.213225    0.691939    0.532950
    4.200000    1.632816    0.970776    0.713730
    4.300000    2.054596    1.097031    0.775609
    4.400000    2.418269    1.338717    1.016814
    4.500000    2.676858    1.749500    1.409013
    4.600000    3.269475    2.257621    1.919508
    4.700000    4.102832    3.004117    2.298994
    4.800000    4.333975    3.914981    2.880974
    4.900000    4.611934    4.656091    3.896635
    5.000000    5.020285    4.620166    4.532225
    5.100000    5.123093    4.529556    4.180269
    5.200000    5.223650    5.741555    4.097055
    5.300000    4.843390    6.971054    4.549296
    5.400000    4.614068    7.425304    4.801146
    5.500000    4.388561    7.177054    4.702619
    5.600000    3.990244    7.503563    4.721570
    5.700000    3.528886    7.144304    4.803431
    5.800000    3.310365    6.787043    4.697453
    5.900000    3.452240    6.644333    4.832244
    6.000000    3.530219    5.783704    4.972002
    6.100000    3.557087    4.975655    4.544929
    6.200000    3.684208    4.683386    4.491725
    6.300000    3.542928    4.365832    4.645246
    6.400000    3.367239    3.726845    4.550739
    6.500000    3.194967    3.350367    4.195818
    6.600000    3.022302    3.213042    3.817490
    6.700000    2.879991    3.252486    3.524690
    6.800000    2.919267    3.338097    3.121454
    6.900000    2.843196    3.035926    3.110745
    7.000000    2.795926    3.001504    3.236077
    7.100000    2.467087    3.107496    3.257710
    7.200000    2.205135    2.940403    3.220135
    7.300000    2.317974    2.601623    2.741707
    7.400000    2.365631    2.397133    2.735647
    7.500000    2.435782    2.226811    2.771097
    7.600000    2.488722    2.332824    2.772758
    7.700000    2.563959    2.727057    2.810984
    7.800000    2.411672    2.804854    2.856934
    7.900000    2.183847    2.793625    2.951707
    8.000000    2.107623    2.751591    2.780682
    8.100000    2.169993    2.840941    2.905312
    8.200000    2.338734    3.048365    3.219744
    8.300000    2.526923    3.355057    3.594543
    8.400000    2.416710    3.766193    4.013284
    8.500000    2.362223    3.810516    4.150867
    8.600000    2.506306    3.766318    4.237159
    8.700000    2.513963    3.485232    4.093100
    8.800000    2.501905    3.225263    4.146365
    8.900000    2.866590    3.392910    4.182179
    9.000000    3.016667    3.517965    3.940203
    9.100000    2.629769    3.637746    3.833005
    9.200000    2.567222    3.767399    3.823400
    9.300000    2.627658    3.926137    3.902071
    9.400000    2.481459    3.924172    3.873918
    9.500000    2.577899    3.909661    3.810393
    9.600000    2.737159    4.115180    3.705735
    9.700000    2.800999    4.153987    3.657287
    9.800000    2.890821    4.366340    3.614595
    9.900000    2.835574    4.452917    3.579491
   10.000000    2.909400    4.363078    3.360465
   10.100000    3.152338    4.190109    3.268581
   10.200000    3.173631    4.039193    3.367697
   10.300000    3.162506    4.099865    3.357508
   10.400000    3.159626    4.026811    3.222226
   10.500000    3.038037    3.857232    3.114772
   10.600000    3.137369    3.558524    3.124791
   10.700000    3.010722    3.423653    3.232229
   10.800000    2.719772    3.501032    3.328630
   10.900000    2.666688    3.480417    3.294163
   11.000000    2.667227    3.447300    3.328917
   11.100000    2.771868    3.309735    3.253937
   11.200000    2.837975    3.089168    3.017342
   11.300000    2.964927    2.918943    2.968672
   11.400000    3.101564    2.912802    3.100058
   11.500000    3.049232    2.787743    3.039686
   11.600000    3.146058    2.671618    2.912179
   11.700000    3.016149    2.625721    2.897833
   11.800000    2.748383    2.517257    2.759068
   11.900000    2.489060    2.394535    2.500957
   12.000000    2.532183    2.479878    2.388825
   12.100000    2.824745    2.679397    2.378295
   12.200000    2.741107    2.629700    2.349850
   12.300000    2.386220    2.537935    2.292169
   12.400000    2.306618    2.500758    2.325138
   12.500000    2.287219    2.295536    2.217931
   12.600000    2.216583    2.062941    2.077488
   12.700000    2.059163    1.932149    2.076491
   12.800000    2.015558    1.892955    2.061422
   12.900000    1.997875    1.865848    2.065330
   13.000000    2.109693    1.855094    2.016517
   13.100000    2.193251    1.931527    1.966089
   13.200000    2.049531    1.907869    1.833923
   13.300000    1.998787    1.719628    1.782874
   13.400000    2.045972    1.609497    1.739932
   13.500000    2.151823    1.639655    1.777293
   14.000000    1.760876    1.501773    1.724664
   14.500000    1.686679    1.769202    1.541389
   15.000000    1.523675    1.570906    1.588838
   15.500000    1.548651    1.425689    1.582749
   16.000000    1.512806    1.541522    1.683178
   16.500000    1.439904    1.435222    1.569337
   17.000000    1.526697    1.602289    1.541280
   17.500000    1.521894    1.548909    1.518259
   18.000000    1.628367    1.504086    1.510399
   18.500000    1.556420    1.407551    1.393169
   19.000000    1.624665    1.464801    1.473112
   19.500000    1.370500    1.377186    1.278427
   20.000000    1.343605    1.276811    1.196649
   20.500000    1.295218    1.133449    1.086597
   21.000000    1.257018    1.128738    1.119802
   21.500000    1.602089    1.056509    1.041770
   22.000000    1.167135    1.060951    1.006748
   22.500000    1.075254    1.061741    1.164734
   23.000000    0.971515    0.975615    1.067765
   23.500000    0.921402    0.876493    0.922737
   24.000000    1.122119    0.868652    0.938121
   24.500000    0.944688    0.839702    0.885259
   25.000000    0.855656    0.795705    0.814255
```

Every transition under 30 eV was moved down by the 0.160 eV that brings the gap to HSE06's, with its dipole kept, and ε₁ was found again. That takes the mean static permittivity from 4.16 to 4.23, with principal values from 4.04 to 4.45.

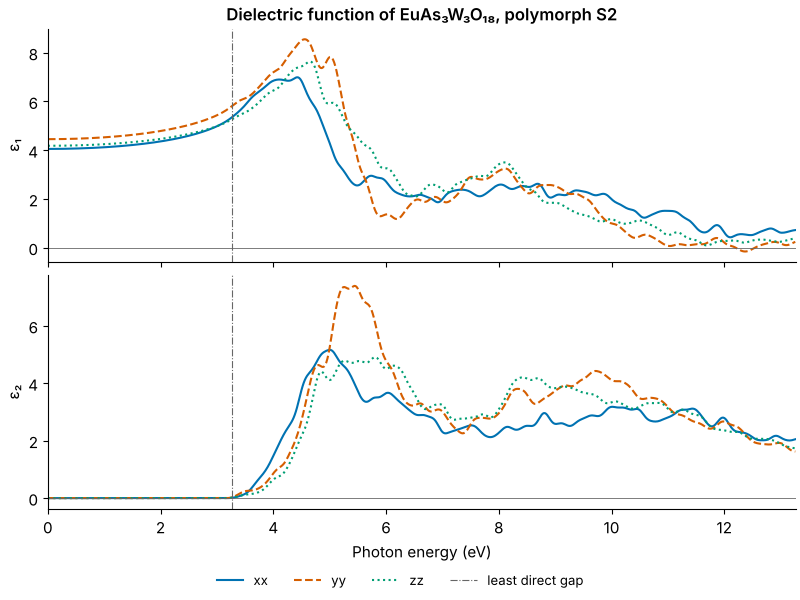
The real (top) and imaginary (bottom) diagonal parts of the dielectric tensor from independent transitions in r²SCAN+rVV10+U, moved down by 0.16 eV to HSE06's gap, smoothed by 0.05 eV.

The table gives the tensor that results, in the axes above, each value as a mean over 0.02 eV. The complex index is n + ik = √ε, the absorption coefficient is α = 4πk/λ, and the reflectance face on is |(√ε − 1)/(√ε + 1)|². In the table n, k and α are those of the mean of the tensor's diagonal, and R is the mean over its three principal polarisations.

| Energy (eV) | ε₁ xx | ε₁ yy | ε₁ zz | ε₁ xz | ε₂ xx | ε₂ yy | ε₂ zz | ε₂ xz | n | k | α (1/µm) | R (%) |
| --- | --- | --- | --- | --- | --- | --- | --- | --- | --- | --- | --- | --- |
| 0.0 | 4.05 | 4.45 | 4.18 | 0.04 | 0.00 | 0.00 | 0.00 | 0.00 | 2.056 | 0.000 | 0.00 | 11.9 |
| 0.5 | 4.07 | 4.47 | 4.20 | 0.04 | 0.00 | 0.00 | 0.00 | 0.00 | 2.060 | 0.000 | 0.00 | 12.0 |
| 1.0 | 4.12 | 4.53 | 4.24 | 0.04 | 0.00 | 0.00 | 0.00 | 0.00 | 2.073 | 0.000 | 0.00 | 12.2 |
| 1.5 | 4.21 | 4.63 | 4.33 | 0.04 | 0.00 | 0.00 | 0.00 | 0.00 | 2.095 | 0.000 | 0.00 | 12.5 |
| 2.0 | 4.36 | 4.79 | 4.46 | 0.05 | 0.00 | 0.00 | 0.00 | 0.00 | 2.130 | 0.000 | 0.00 | 13.0 |
| 2.3 | 4.48 | 4.92 | 4.57 | 0.05 | 0.00 | 0.00 | 0.00 | 0.00 | 2.159 | 0.000 | 0.00 | 13.4 |
| 2.4 | 4.54 | 4.97 | 4.62 | 0.05 | 0.00 | 0.00 | 0.00 | 0.00 | 2.170 | 0.000 | 0.00 | 13.6 |
| 2.5 | 4.59 | 5.03 | 4.66 | 0.05 | 0.00 | 0.00 | 0.00 | 0.00 | 2.182 | 0.000 | 0.00 | 13.8 |
| 2.6 | 4.65 | 5.10 | 4.72 | 0.06 | 0.00 | 0.00 | 0.00 | 0.00 | 2.196 | 0.000 | 0.00 | 14.0 |
| 2.7 | 4.72 | 5.17 | 4.77 | 0.06 | 0.00 | 0.00 | 0.00 | 0.00 | 2.210 | 0.000 | 0.00 | 14.2 |
| 2.8 | 4.80 | 5.24 | 4.84 | 0.06 | 0.00 | 0.00 | 0.00 | 0.00 | 2.227 | 0.000 | 0.00 | 14.4 |
| 2.9 | 4.88 | 5.33 | 4.91 | 0.06 | 0.00 | 0.00 | 0.00 | 0.00 | 2.245 | 0.000 | 0.00 | 14.7 |
| 3.0 | 4.98 | 5.43 | 4.98 | 0.07 | 0.00 | 0.00 | 0.00 | 0.00 | 2.265 | 0.000 | 0.00 | 15.0 |
| 3.1 | 5.09 | 5.55 | 5.07 | 0.07 | 0.00 | 0.00 | 0.00 | 0.00 | 2.289 | 0.000 | 0.00 | 15.3 |
| 3.2 | 5.23 | 5.69 | 5.18 | 0.07 | 0.00 | 0.00 | 0.00 | 0.00 | 2.317 | 0.000 | 0.00 | 15.8 |
| 3.3 | 5.41 | 5.87 | 5.31 | 0.08 | 0.02 | 0.04 | 0.02 | 0.00 | 2.352 | 0.006 | 0.20 | 16.3 |
| 3.4 | 5.61 | 6.04 | 5.44 | 0.07 | 0.07 | 0.16 | 0.08 | 0.01 | 2.387 | 0.021 | 0.72 | 16.8 |
| 3.5 | 5.84 | 6.12 | 5.54 | 0.05 | 0.14 | 0.25 | 0.12 | -0.02 | 2.416 | 0.036 | 1.26 | 17.2 |
| 3.6 | 6.13 | 6.25 | 5.68 | 0.07 | 0.30 | 0.26 | 0.14 | -0.06 | 2.454 | 0.047 | 1.72 | 17.7 |
| 3.7 | 6.33 | 6.47 | 5.86 | 0.14 | 0.57 | 0.30 | 0.18 | -0.09 | 2.495 | 0.070 | 2.63 | 18.3 |
| 3.8 | 6.49 | 6.73 | 6.09 | 0.21 | 0.79 | 0.40 | 0.25 | -0.07 | 2.539 | 0.095 | 3.66 | 19.0 |
| 3.9 | 6.70 | 7.00 | 6.33 | 0.26 | 1.07 | 0.59 | 0.44 | -0.05 | 2.588 | 0.135 | 5.33 | 19.7 |
| 4.0 | 6.87 | 7.21 | 6.45 | 0.35 | 1.47 | 0.87 | 0.67 | 0.00 | 2.623 | 0.191 | 7.74 | 20.3 |
| 4.1 | 6.91 | 7.31 | 6.56 | 0.41 | 1.88 | 1.07 | 0.75 | 0.15 | 2.642 | 0.233 | 9.70 | 20.7 |
| 4.2 | 6.87 | 7.64 | 6.88 | 0.34 | 2.28 | 1.19 | 0.88 | 0.27 | 2.684 | 0.270 | 11.51 | 21.4 |
| 4.3 | 6.83 | 7.96 | 7.17 | 0.30 | 2.57 | 1.60 | 1.25 | 0.32 | 2.726 | 0.332 | 14.45 | 22.2 |
| 4.4 | 7.01 | 8.25 | 7.39 | 0.30 | 2.94 | 2.02 | 1.70 | 0.40 | 2.777 | 0.400 | 17.83 | 23.1 |
| 4.5 | 6.91 | 8.53 | 7.41 | 0.22 | 3.82 | 2.68 | 2.16 | 0.59 | 2.808 | 0.514 | 23.46 | 24.1 |
| 4.6 | 6.28 | 8.58 | 7.61 | -0.07 | 4.30 | 3.54 | 2.59 | 0.68 | 2.806 | 0.619 | 28.87 | 24.7 |
| 4.7 | 5.90 | 8.15 | 7.67 | -0.28 | 4.48 | 4.44 | 3.48 | 0.51 | 2.791 | 0.740 | 35.27 | 25.3 |
| 4.8 | 5.53 | 7.41 | 6.97 | -0.36 | 4.88 | 4.70 | 4.42 | 0.41 | 2.716 | 0.859 | 41.79 | 25.4 |
| 4.9 | 4.88 | 7.36 | 5.99 | -0.46 | 5.10 | 4.46 | 4.36 | 0.24 | 2.619 | 0.886 | 43.98 | 24.8 |
| 5.0 | 4.32 | 7.97 | 5.90 | -0.47 | 5.20 | 5.15 | 4.02 | 0.03 | 2.626 | 0.912 | 46.23 | 25.1 |
| 5.1 | 3.60 | 7.54 | 5.97 | -0.36 | 5.02 | 6.54 | 4.37 | -0.19 | 2.597 | 1.022 | 52.82 | 25.8 |
| 5.2 | 3.30 | 6.36 | 5.54 | -0.07 | 4.67 | 7.37 | 4.76 | -0.34 | 2.512 | 1.114 | 58.73 | 25.8 |
| 5.3 | 2.97 | 5.16 | 5.00 | 0.26 | 4.53 | 7.30 | 4.79 | -0.13 | 2.392 | 1.158 | 62.23 | 25.4 |
| 5.4 | 2.64 | 4.65 | 4.79 | 0.22 | 4.16 | 7.34 | 4.68 | 0.17 | 2.319 | 1.163 | 63.66 | 24.8 |
| 5.5 | 2.51 | 3.52 | 4.54 | 0.09 | 3.71 | 7.38 | 4.79 | 0.27 | 2.223 | 1.191 | 66.38 | 24.4 |
| 5.6 | 2.71 | 2.96 | 4.22 | 0.00 | 3.35 | 6.80 | 4.73 | 0.29 | 2.151 | 1.153 | 65.46 | 23.3 |
| 5.7 | 2.98 | 2.40 | 4.15 | -0.03 | 3.36 | 6.79 | 4.71 | 0.34 | 2.128 | 1.164 | 67.24 | 23.5 |
| 5.8 | 2.90 | 1.48 | 3.79 | -0.20 | 3.54 | 6.20 | 4.98 | 0.45 | 2.041 | 1.202 | 70.66 | 23.9 |
| 5.9 | 2.87 | 1.24 | 3.25 | -0.45 | 3.49 | 5.25 | 4.73 | 0.24 | 1.945 | 1.154 | 68.98 | 22.7 |
| 6.0 | 2.74 | 1.40 | 3.28 | -0.32 | 3.69 | 4.75 | 4.43 | 0.03 | 1.927 | 1.114 | 67.74 | 21.9 |
| 6.1 | 2.40 | 1.29 | 3.15 | -0.27 | 3.63 | 4.53 | 4.64 | 0.04 | 1.887 | 1.132 | 69.96 | 21.9 |
| 6.2 | 2.23 | 1.12 | 2.76 | -0.19 | 3.41 | 3.99 | 4.58 | 0.02 | 1.806 | 1.106 | 69.49 | 20.9 |
| 6.3 | 2.15 | 1.37 | 2.33 | -0.23 | 3.26 | 3.44 | 4.41 | 0.12 | 1.751 | 1.057 | 67.52 | 19.4 |
| 6.4 | 2.10 | 1.69 | 2.16 | -0.32 | 3.08 | 3.25 | 3.93 | 0.03 | 1.724 | 0.993 | 64.39 | 18.0 |
| 6.5 | 2.11 | 1.95 | 2.10 | -0.26 | 2.92 | 3.20 | 3.67 | -0.06 | 1.718 | 0.950 | 62.59 | 17.1 |
| 6.6 | 2.20 | 1.99 | 2.13 | -0.16 | 2.88 | 3.35 | 3.24 | -0.02 | 1.718 | 0.918 | 61.44 | 16.5 |
| 6.7 | 2.09 | 1.83 | 2.47 | -0.24 | 2.89 | 3.16 | 3.05 | 0.13 | 1.709 | 0.888 | 60.30 | 16.0 |
| 6.8 | 2.04 | 2.05 | 2.62 | -0.46 | 2.82 | 2.97 | 3.21 | 0.00 | 1.729 | 0.867 | 59.78 | 15.8 |
| 6.9 | 1.82 | 2.10 | 2.55 | -0.37 | 2.66 | 3.10 | 3.26 | -0.19 | 1.711 | 0.879 | 61.45 | 15.8 |
| 7.0 | 1.97 | 1.89 | 2.39 | -0.35 | 2.24 | 3.06 | 3.29 | -0.22 | 1.678 | 0.853 | 60.53 | 15.0 |
| 7.1 | 2.26 | 1.84 | 2.19 | -0.23 | 2.28 | 2.72 | 2.92 | -0.35 | 1.654 | 0.798 | 57.41 | 13.8 |
| 7.2 | 2.34 | 2.03 | 2.55 | -0.10 | 2.34 | 2.47 | 2.69 | -0.29 | 1.689 | 0.740 | 54.02 | 13.2 |
| 7.3 | 2.38 | 2.25 | 2.67 | -0.10 | 2.40 | 2.29 | 2.78 | -0.24 | 1.720 | 0.724 | 53.60 | 13.1 |
| 7.4 | 2.38 | 2.68 | 2.76 | -0.07 | 2.47 | 2.23 | 2.76 | -0.25 | 1.761 | 0.706 | 52.96 | 13.3 |
| 7.5 | 2.30 | 2.96 | 2.84 | -0.05 | 2.55 | 2.59 | 2.81 | -0.24 | 1.800 | 0.736 | 55.98 | 14.1 |
| 7.6 | 2.13 | 2.82 | 2.92 | 0.01 | 2.49 | 2.80 | 2.81 | -0.23 | 1.787 | 0.756 | 58.26 | 14.3 |
| 7.7 | 2.10 | 2.79 | 2.96 | 0.02 | 2.25 | 2.80 | 2.95 | -0.17 | 1.783 | 0.749 | 58.44 | 14.1 |
| 7.8 | 2.26 | 2.82 | 2.91 | 0.01 | 2.13 | 2.77 | 2.84 | -0.14 | 1.784 | 0.723 | 57.16 | 13.7 |
| 7.9 | 2.46 | 2.98 | 3.21 | -0.04 | 2.12 | 2.77 | 2.80 | -0.09 | 1.836 | 0.698 | 55.92 | 13.9 |
| 8.0 | 2.60 | 3.16 | 3.44 | -0.14 | 2.27 | 2.95 | 3.09 | -0.16 | 1.896 | 0.730 | 59.17 | 14.9 |
| 8.1 | 2.57 | 3.27 | 3.52 | -0.11 | 2.47 | 3.20 | 3.42 | -0.29 | 1.933 | 0.784 | 64.36 | 16.0 |
| 8.2 | 2.39 | 3.18 | 3.42 | -0.01 | 2.48 | 3.64 | 3.87 | -0.36 | 1.933 | 0.860 | 71.50 | 17.1 |
| 8.3 | 2.44 | 2.79 | 3.06 | 0.10 | 2.36 | 3.82 | 4.13 | -0.34 | 1.893 | 0.907 | 76.32 | 17.4 |
| 8.4 | 2.55 | 2.51 | 2.76 | 0.17 | 2.43 | 3.80 | 4.22 | -0.32 | 1.865 | 0.934 | 79.51 | 17.7 |
| 8.5 | 2.49 | 2.21 | 2.44 | 0.29 | 2.54 | 3.64 | 4.17 | -0.24 | 1.812 | 0.952 | 81.99 | 17.8 |
| 8.6 | 2.51 | 2.26 | 2.37 | 0.26 | 2.48 | 3.27 | 4.09 | -0.08 | 1.793 | 0.914 | 79.71 | 16.9 |
| 8.7 | 2.68 | 2.56 | 2.14 | 0.18 | 2.69 | 3.30 | 4.23 | -0.07 | 1.825 | 0.933 | 82.29 | 17.6 |
| 8.8 | 2.37 | 2.56 | 1.84 | 0.16 | 3.05 | 3.48 | 4.03 | -0.07 | 1.795 | 0.980 | 87.42 | 18.3 |
| 8.9 | 1.99 | 2.58 | 1.84 | 0.16 | 2.76 | 3.57 | 3.85 | -0.11 | 1.753 | 0.969 | 87.37 | 17.7 |
| 9.0 | 2.15 | 2.54 | 1.85 | 0.25 | 2.55 | 3.74 | 3.81 | -0.09 | 1.759 | 0.957 | 87.30 | 17.5 |
| 9.1 | 2.19 | 2.43 | 1.80 | 0.25 | 2.63 | 3.86 | 3.89 | 0.00 | 1.762 | 0.982 | 90.58 | 18.0 |
| 9.2 | 2.13 | 2.24 | 1.64 | 0.22 | 2.54 | 3.95 | 3.88 | 0.05 | 1.732 | 0.998 | 93.07 | 18.1 |
| 9.3 | 2.31 | 2.19 | 1.51 | 0.16 | 2.50 | 3.86 | 3.83 | 0.07 | 1.725 | 0.985 | 92.82 | 17.9 |
| 9.4 | 2.36 | 2.22 | 1.39 | 0.16 | 2.69 | 4.03 | 3.75 | 0.05 | 1.734 | 1.007 | 95.92 | 18.5 |
| 9.5 | 2.30 | 2.05 | 1.35 | 0.14 | 2.77 | 4.15 | 3.67 | 0.10 | 1.719 | 1.026 | 98.78 | 18.7 |
| 9.6 | 2.26 | 1.97 | 1.29 | 0.10 | 2.87 | 4.29 | 3.64 | 0.07 | 1.715 | 1.050 | 102.20 | 19.2 |
| 9.7 | 2.13 | 1.64 | 1.18 | 0.10 | 2.88 | 4.45 | 3.61 | 0.10 | 1.681 | 1.084 | 106.60 | 19.7 |
| 9.8 | 2.19 | 1.34 | 1.04 | 0.03 | 2.84 | 4.40 | 3.46 | 0.10 | 1.644 | 1.085 | 107.74 | 19.7 |
| 9.9 | 2.22 | 1.10 | 1.12 | 0.00 | 3.06 | 4.27 | 3.28 | 0.01 | 1.629 | 1.085 | 108.86 | 19.7 |
| 10.0 | 1.98 | 0.98 | 1.19 | 0.10 | 3.21 | 4.09 | 3.34 | -0.04 | 1.611 | 1.100 | 111.52 | 19.9 |
| 10.1 | 1.82 | 0.95 | 1.07 | 0.15 | 3.14 | 4.07 | 3.38 | 0.04 | 1.587 | 1.113 | 113.91 | 20.1 |
| 10.2 | 1.72 | 0.74 | 0.98 | 0.12 | 3.17 | 4.06 | 3.27 | 0.08 | 1.553 | 1.126 | 116.40 | 20.3 |
| 10.3 | 1.57 | 0.54 | 0.98 | 0.09 | 3.10 | 3.94 | 3.15 | 0.10 | 1.513 | 1.122 | 117.14 | 20.2 |
| 10.4 | 1.56 | 0.37 | 1.07 | 0.07 | 3.08 | 3.68 | 3.10 | 0.09 | 1.490 | 1.104 | 116.33 | 19.9 |
| 10.5 | 1.31 | 0.46 | 1.13 | 0.09 | 3.12 | 3.44 | 3.19 | 0.08 | 1.476 | 1.101 | 117.16 | 19.8 |
| 10.6 | 1.20 | 0.56 | 1.06 | 0.09 | 2.80 | 3.46 | 3.30 | 0.13 | 1.459 | 1.091 | 117.23 | 19.4 |
| 10.7 | 1.34 | 0.46 | 0.91 | 0.03 | 2.68 | 3.51 | 3.31 | 0.17 | 1.449 | 1.092 | 118.48 | 19.5 |
| 10.8 | 1.44 | 0.34 | 0.84 | -0.03 | 2.65 | 3.47 | 3.31 | 0.13 | 1.438 | 1.093 | 119.68 | 19.6 |
| 10.9 | 1.52 | 0.17 | 0.64 | -0.02 | 2.73 | 3.38 | 3.31 | 0.06 | 1.417 | 1.109 | 122.49 | 20.2 |
| 11.0 | 1.51 | 0.06 | 0.49 | 0.03 | 2.81 | 3.18 | 3.11 | 0.07 | 1.378 | 1.101 | 122.77 | 20.3 |
| 11.1 | 1.51 | 0.08 | 0.60 | 0.02 | 2.89 | 2.96 | 2.94 | 0.11 | 1.369 | 1.070 | 120.42 | 19.6 |
| 11.2 | 1.41 | 0.16 | 0.65 | -0.03 | 3.07 | 2.91 | 3.07 | 0.12 | 1.387 | 1.088 | 123.48 | 19.9 |
| 11.3 | 1.20 | 0.10 | 0.45 | -0.09 | 3.07 | 2.85 | 3.08 | 0.10 | 1.349 | 1.112 | 127.35 | 20.6 |
| 11.4 | 1.11 | 0.10 | 0.34 | -0.12 | 3.12 | 2.71 | 2.96 | -0.02 | 1.321 | 1.108 | 128.06 | 20.6 |
| 11.5 | 0.81 | 0.15 | 0.32 | 0.01 | 3.10 | 2.64 | 2.90 | -0.10 | 1.292 | 1.114 | 129.85 | 20.6 |
| 11.6 | 0.62 | 0.13 | 0.16 | 0.11 | 2.85 | 2.58 | 2.85 | -0.03 | 1.242 | 1.113 | 130.80 | 20.9 |
| 11.7 | 0.62 | 0.18 | 0.07 | 0.13 | 2.58 | 2.42 | 2.59 | 0.04 | 1.191 | 1.063 | 126.00 | 19.8 |
| 11.8 | 0.87 | 0.37 | 0.18 | 0.13 | 2.46 | 2.42 | 2.41 | 0.10 | 1.213 | 1.001 | 119.69 | 18.0 |
| 11.9 | 0.97 | 0.42 | 0.27 | 0.10 | 2.71 | 2.60 | 2.38 | 0.19 | 1.260 | 1.018 | 122.81 | 18.3 |
| 12.0 | 0.61 | 0.19 | 0.28 | -0.01 | 2.86 | 2.70 | 2.37 | 0.23 | 1.230 | 1.074 | 130.60 | 19.8 |
| 12.1 | 0.38 | 0.08 | 0.28 | -0.07 | 2.51 | 2.55 | 2.31 | 0.16 | 1.165 | 1.054 | 129.30 | 19.6 |
| 12.2 | 0.52 | 0.01 | 0.31 | -0.05 | 2.31 | 2.53 | 2.31 | 0.16 | 1.157 | 1.029 | 127.26 | 19.0 |
| 12.3 | 0.56 | -0.14 | 0.21 | -0.13 | 2.30 | 2.39 | 2.28 | 0.17 | 1.128 | 1.030 | 128.39 | 19.4 |
| 12.4 | 0.53 | -0.17 | 0.21 | -0.16 | 2.25 | 2.15 | 2.12 | 0.10 | 1.089 | 0.998 | 125.45 | 19.1 |
| 12.5 | 0.50 | -0.06 | 0.30 | -0.17 | 2.12 | 1.96 | 2.07 | 0.03 | 1.075 | 0.953 | 120.76 | 17.9 |
| 12.6 | 0.62 | 0.07 | 0.33 | -0.09 | 2.01 | 1.90 | 2.06 | -0.02 | 1.086 | 0.917 | 117.11 | 16.6 |
| 12.7 | 0.70 | 0.14 | 0.34 | -0.05 | 2.01 | 1.88 | 2.07 | 0.03 | 1.100 | 0.904 | 116.35 | 16.1 |
| 12.8 | 0.80 | 0.20 | 0.29 | -0.08 | 2.04 | 1.86 | 2.05 | 0.06 | 1.109 | 0.894 | 115.95 | 15.8 |
| 12.9 | 0.74 | 0.25 | 0.26 | -0.14 | 2.20 | 1.90 | 2.00 | 0.04 | 1.117 | 0.911 | 119.13 | 16.2 |
| 13.0 | 0.59 | 0.17 | 0.23 | -0.15 | 2.11 | 1.94 | 1.88 | -0.03 | 1.080 | 0.914 | 120.48 | 16.6 |
| 13.1 | 0.63 | 0.08 | 0.30 | -0.10 | 2.01 | 1.80 | 1.80 | -0.07 | 1.058 | 0.884 | 117.42 | 16.0 |
| 13.2 | 0.70 | 0.17 | 0.35 | -0.06 | 2.00 | 1.63 | 1.74 | -0.07 | 1.060 | 0.845 | 113.07 | 14.8 |
| 13.5 | 0.48 | 0.33 | 0.36 | 0.00 | 1.90 | 1.66 | 1.76 | -0.02 | 1.051 | 0.844 | 115.52 | 14.6 |
| 14.0 | 0.57 | 0.63 | 0.46 | -0.05 | 1.66 | 1.63 | 1.62 | 0.04 | 1.068 | 0.765 | 108.55 | 12.2 |
| 14.5 | 0.58 | 0.42 | 0.66 | 0.02 | 1.62 | 1.61 | 1.57 | -0.08 | 1.060 | 0.755 | 110.94 | 12.0 |
| 15.0 | 0.75 | 0.47 | 0.66 | 0.02 | 1.55 | 1.50 | 1.62 | 0.03 | 1.073 | 0.725 | 110.27 | 11.1 |
| 15.5 | 0.72 | 0.67 | 0.72 | -0.04 | 1.50 | 1.44 | 1.50 | 0.04 | 1.081 | 0.684 | 107.46 | 9.9 |
| 16.0 | 0.75 | 0.58 | 0.55 | -0.04 | 1.45 | 1.53 | 1.49 | -0.05 | 1.059 | 0.705 | 114.26 | 10.6 |
| 16.5 | 0.79 | 0.75 | 0.58 | -0.04 | 1.56 | 1.49 | 1.58 | -0.04 | 1.096 | 0.703 | 117.63 | 10.4 |
| 17.0 | 0.78 | 0.48 | 0.48 | -0.05 | 1.55 | 1.71 | 1.51 | -0.05 | 1.066 | 0.745 | 128.36 | 11.7 |
| 17.5 | 0.70 | 0.46 | 0.53 | -0.02 | 1.47 | 1.50 | 1.53 | -0.07 | 1.042 | 0.721 | 127.81 | 11.2 |
| 18.0 | 0.65 | 0.43 | 0.39 | 0.02 | 1.58 | 1.44 | 1.41 | -0.03 | 1.012 | 0.731 | 133.33 | 11.8 |
| 18.5 | 0.58 | 0.42 | 0.44 | 0.06 | 1.53 | 1.43 | 1.41 | -0.08 | 1.003 | 0.725 | 136.01 | 11.6 |
| 19.0 | 0.39 | 0.31 | 0.30 | -0.06 | 1.51 | 1.47 | 1.43 | -0.02 | 0.960 | 0.766 | 147.57 | 13.3 |
| 19.5 | 0.41 | 0.23 | 0.26 | 0.00 | 1.32 | 1.27 | 1.23 | 0.01 | 0.896 | 0.709 | 140.14 | 12.6 |
| 20.0 | 0.41 | 0.21 | 0.31 | 0.04 | 1.39 | 1.25 | 1.11 | 0.01 | 0.894 | 0.698 | 141.52 | 12.3 |
| 20.5 | 0.40 | 0.26 | 0.34 | 0.02 | 1.25 | 1.17 | 1.14 | 0.02 | 0.884 | 0.671 | 139.49 | 11.6 |
| 21.0 | 0.59 | 0.27 | 0.29 | -0.03 | 1.37 | 1.10 | 1.03 | -0.01 | 0.896 | 0.649 | 138.20 | 11.1 |
| 21.5 | 0.08 | 0.27 | 0.36 | -0.01 | 1.44 | 1.06 | 1.05 | -0.06 | 0.850 | 0.697 | 151.86 | 12.9 |
| 22.0 | 0.17 | 0.27 | 0.39 | 0.02 | 1.16 | 1.13 | 1.05 | -0.03 | 0.844 | 0.660 | 147.19 | 12.0 |
| 22.5 | 0.14 | 0.21 | 0.25 | 0.05 | 0.98 | 1.05 | 1.19 | 0.02 | 0.803 | 0.670 | 152.71 | 13.3 |
| 23.0 | 0.19 | 0.14 | 0.18 | 0.10 | 0.92 | 0.97 | 1.01 | -0.04 | 0.758 | 0.637 | 148.47 | 13.3 |
| 23.5 | 0.36 | 0.15 | 0.20 | 0.04 | 0.97 | 0.85 | 0.93 | 0.01 | 0.770 | 0.595 | 141.73 | 11.9 |
| 24.0 | 0.11 | 0.18 | 0.14 | -0.01 | 1.04 | 0.82 | 0.87 | 0.04 | 0.730 | 0.625 | 151.98 | 13.7 |
| 24.5 | 0.08 | 0.16 | 0.15 | 0.03 | 0.93 | 0.84 | 0.89 | 0.05 | 0.715 | 0.619 | 153.59 | 14.0 |

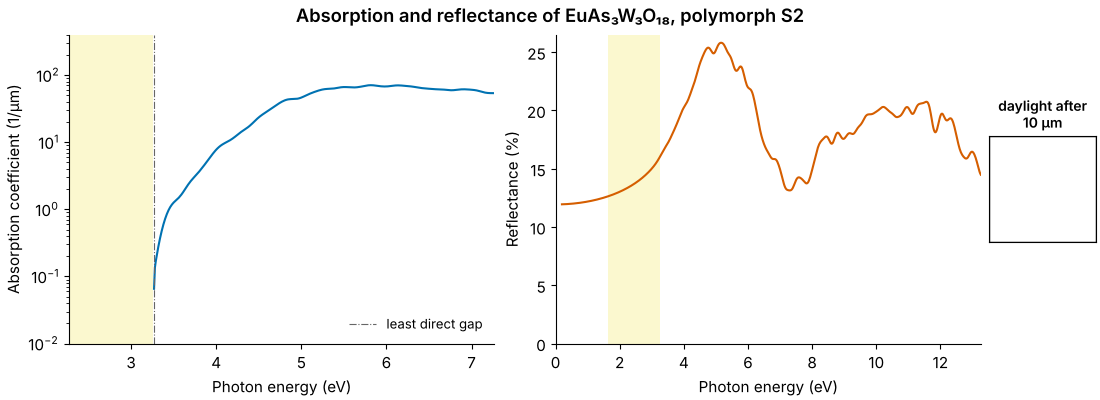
The absorption coefficient of the mean permittivity (left), and the reflectance face on as a mean over polarisations, smoothed by 0.05 eV (middle), moved down by 0.16 eV to HSE06's gap. Yellow marks the visible range. The square is the colour of daylight after 10 µm of the crystal, with no loss to reflection.

Daylight that has passed 10 µm of the crystal has the CIELAB coordinates L* 100, a* 0, b* 0, which is colourless. With no shift it has L* 100, a* 0, b* 0, which is colourless. Daylight and the eye are the CIE's standards, D65 and the observer of 1931. Excitons, which are left out, absorb below the gap, and so could colour it.

These are the most prominent peaks of the mean ε₂ between bands below 13 eV, after smoothing by 0.1 eV. The shares are those of the transitions within 0.25 eV of each, by the shells on which they start and end.

| Energy (eV) | ε₂ | Largest shares |
| --- | --- | --- |
| 5.26 | 5.50 | O p → W d 54% and O p → O p 25% |
| 9.68 | 3.60 | O p → W d 21%, O p → O p 19% and O p → Eu d 11% |

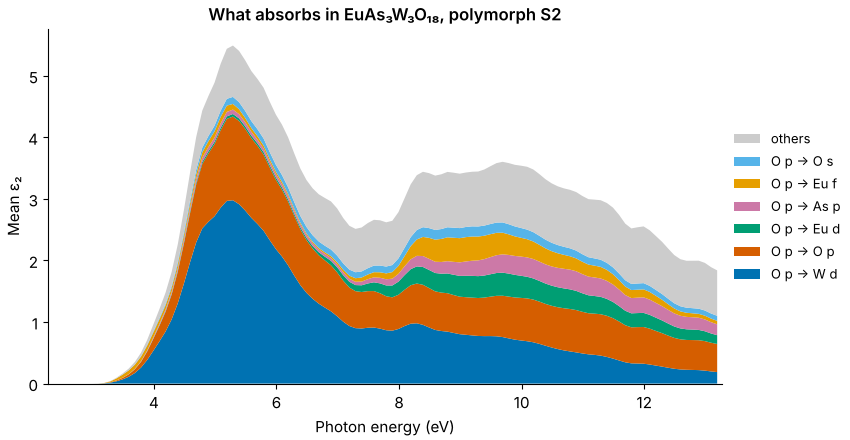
The mean ε₂, moved down by 0.16 eV to HSE06's gap, smoothed by 0.1 eV and split by the shells on which its transitions start and end. The shares are those at the coarser mesh's points, by the states' weights in the atoms' spheres.

#### Energy loss and films

A fast electron loses energy in proportion to −Im(1/ε), which peaks at a plasmon, where ε₁ passes through zero. A peak at which ε₁ stays far from zero comes from transitions between bands, and the main plasmon can lie above the range shown. Local fields, which are left out, move such peaks, and transitions above 30 eV count here only by their static part. The curve is highest near the end of its range, and isn't reliable there, since local fields can damp such a rise strongly and the calculated bands are running out.

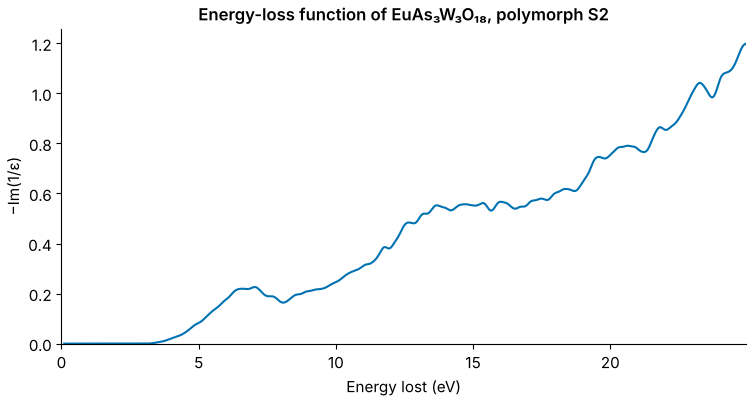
The loss function of the mean permittivity, as fast electrons would see it at small angles, moved down by 0.16 eV to HSE06's gap, smoothed by 0.1 eV.

A free-standing film of thickness d passes the share |(1 − r²) e^(iδ) / (1 − r² e^(2iδ))|² of the light, with r = (√ε − 1)/(√ε + 1) and δ = 2π √ε d/λ. The table gives it in %, for the mean permittivity.

| Wavelength (nm) | 50 nm | 200 nm | 1000 nm |
| --- | --- | --- | --- |
| 193 | 3.7 | 0.0 | 0.0 |
| 248 | 6.5 | 0.0 | 0.0 |
| 355 | 55.9 | 50.5 | 18.5 |
| 405 | 55.1 | 70.1 | 69.6 |
| 486 | 57.7 | 79.6 | 100.0 |
| 589 | 63.4 | 59.4 | 72.5 |
| 656 | 67.1 | 69.9 | 59.8 |
| 1064 | 82.5 | 79.6 | 95.1 |
| 1550 | 90.6 | 61.7 | 68.0 |
| 2500 | 96.1 | 68.5 | 66.9 |

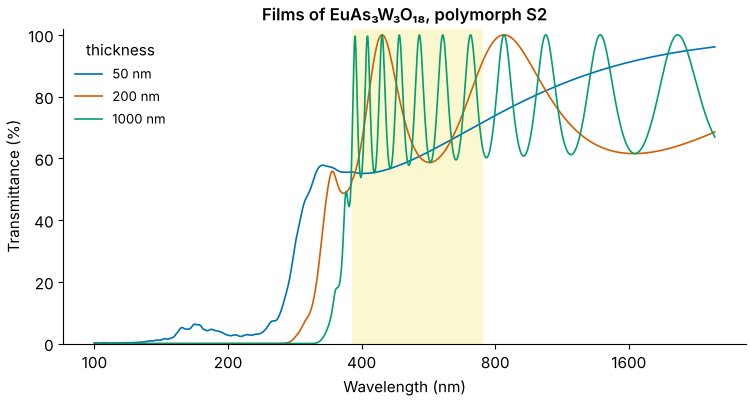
The transmittance of free-standing films of fine grains, with their interference fringes, moved down by 0.16 eV to HSE06's gap. Yellow marks the visible range.

#### Refractive index

Under the gap the principal indices are the roots of the tensor's eigenvalues, and the birefringence is the greatest less the least. The lattice's part, which lowers the index in the infrared, is left out.

| Wavelength (nm) | Least | Middle | Greatest | Mean | Birefringence |
| --- | --- | --- | --- | --- | --- |
| 405 | 2.230 | 2.261 | 2.345 | 2.279 | 0.115 |
| 486 | 2.143 | 2.172 | 2.250 | 2.188 | 0.108 |
| 589 | 2.093 | 2.125 | 2.198 | 2.139 | 0.105 |
| 656 | 2.075 | 2.108 | 2.179 | 2.121 | 0.104 |
| 1064 | 2.033 | 2.069 | 2.134 | 2.079 | 0.101 |
| 1550 | 2.021 | 2.057 | 2.121 | 2.066 | 0.100 |
| 2500 | 2.015 | 2.051 | 2.114 | 2.060 | 0.100 |
| 5000 | 2.012 | 2.048 | 2.111 | 2.057 | 0.100 |

The Abbe number is (n₅₈₉ − 1)/(n₄₈₆ − n₆₅₆) = 1.1387/0.06790 = 17. Infrared phonons and excitons, which are missing, would both lower it.

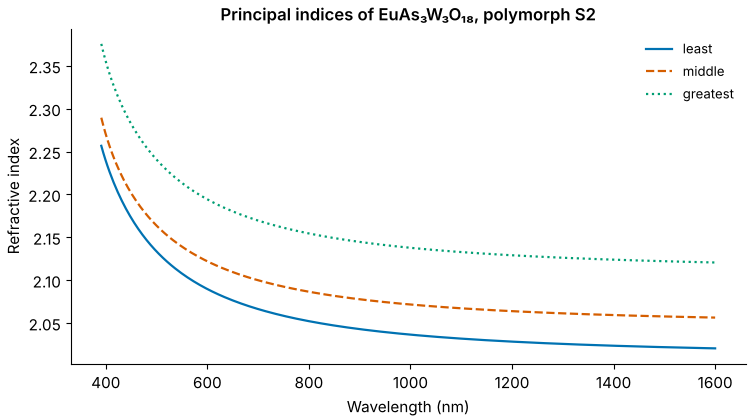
The three principal refractive indices where the crystal doesn't absorb by direct transitions, moved down by 0.16 eV to HSE06's gap. The lattice's part is left out.

Up to 2.45 eV the mean permittivity fits Sellmeier's form n² = 2.4163 + 1.8122 λ²/(λ² − 0.05587), with λ in µm, and misses by 1.8e-04 as a root mean square. From it come the group index, n − λ dn/dλ, and the dispersion of the group velocity, λ³/(2πc²) d²n/dλ². The lattice's part, which turns the dispersion negative in the infrared, is left out.

| Wavelength (nm) | Index | Group index | Dispersion (fs²/mm) |
| --- | --- | --- | --- |
| 589 | 2.139 | 2.333 | 743 |
| 656 | 2.121 | 2.268 | 600 |
| 1064 | 2.079 | 2.127 | 286 |
| 1550 | 2.067 | 2.088 | 181 |
| 2500 | 2.060 | 2.068 | 107 |

#### As a solar absorber

A film of thickness d with a mirror behind it absorbs the share 1 − exp(−2αd) of each energy in the standard spectrum AM1.5G (ASTM G173, 1000 W/m²), which gives its short-circuit current J. Its dark current is taken as the emission of a perfect absorber with its gap of 3.2210 eV, without spin–orbit coupling, at 300 K: J₀ = 2πq (kT)³ (x² + 2x + 2) exp(−x)/(h³c²) = 3.35e-48 mA/cm², with q the electron's charge and x the gap over kT. So a weak edge lowers the current, and isn't allowed to raise the open-circuit voltage, V = kT ln(J/J₀ + 1)/q. The efficiency is the greatest power on the diode's curve, J × V × the fill factor, over the sunlight's. All the sunlight above the gap would give 1.0 mA/cm² and 2.7%, which is Shockley and Queisser's limit. Defects, reflection and transport are left out.

| Thickness (nm) | J (mA/cm²) | Share of the light above the gap (%) | V (V) | Fill factor | Efficiency (%) |
| --- | --- | --- | --- | --- | --- |
| 50 | 0.13 | 13 | 2.773 | 0.947 | 0.3 |
| 100 | 0.22 | 22 | 2.787 | 0.948 | 0.6 |
| 200 | 0.36 | 36 | 2.800 | 0.948 | 1.0 |
| 500 | 0.57 | 57 | 2.812 | 0.948 | 1.5 |
| 1000 | 0.71 | 71 | 2.817 | 0.948 | 1.9 |
| 2000 | 0.81 | 80 | 2.820 | 0.948 | 2.2 |
| 5000 | 0.87 | 86 | 2.822 | 0.948 | 2.3 |

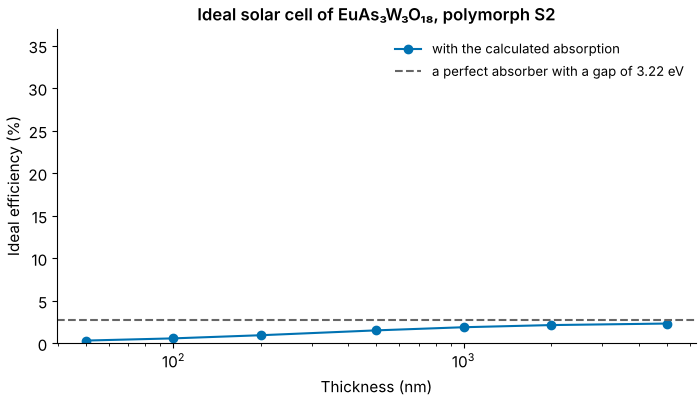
An ideal solar cell's efficiency against the film's thickness, with two passes of the light and a perfect absorber's dark current.

#### Error bars

Each value was found again from the coarser mesh's spectrum, and with the gap raised by its own error bar. Its error bar is the root of the sum of the two changes' squares. That covers the sampling of the Brillouin zone alone. The last column has each value with r²SCAN+rVV10+U's own gap. Neither covers excitons, local fields or the lattice's motion.

|  | Finer mesh | Coarser mesh | Gap raised by its error bar | ± | With no shift |
| --- | --- | --- | --- | --- | --- |
| Mean electronic permittivity after the shift | 4.228 | 4.259 | 4.228 | 0.031 | 4.162 |
| Least principal permittivity | 4.043 | 4.110 | 4.043 | 0.067 | 3.982 |
| Greatest principal permittivity | 4.452 | 4.466 | 4.452 | 0.014 | 4.379 |
| Mean index at 589 nm | 2.1387 | 2.1474 | 2.1387 | 0.0087 | 2.1157 |
| Birefringence at 589 nm without local fields | 0.1048 | 0.0936 | 0.1048 | 0.0113 | 0.1031 |
| Abbe number | 16.8 | 16.7 | 16.8 | 0.1 | 18.3 |
| Energy at which absorption first reaches 1 per µm (eV) | 3.445 | 3.485 | 3.445 | 0.040 | 3.597 |
| Absorption 0.5 eV above the least direct gap (1/µm) | 3.30 | 2.89 | 3.30 | 0.42 | 3.45 |
| Absorption 1 eV above the least direct gap (1/µm) | 13.52 | 14.61 | 13.52 | 1.09 | 14.05 |
| Ideal solar efficiency of a 500 nm film (%) | 1.53 | 1.37 | 1.53 | 0.16 | 0.93 |
| Ideal solar efficiency of a 2 µm film (%) | 2.15 | 2.03 | 2.15 | 0.13 | 1.38 |
| Solar limit of a perfect absorber with the same gap (%) | 2.70 | 2.70 | 2.70 | 0.00 | 1.81 |
| Reflectance at 589 nm (%) | 13.16 | 13.29 | 13.16 | 0.13 | 12.82 |

The error bar of HSE06's gaps is the 0.0000 eV between its two meshes, and covers the mesh alone.

#### Limits

The run with spin–orbit coupling gave no result, because the electrons didn't settle.

The filling of the f shell comes from one start, and other fillings weren't searched here.

The shift rests on HSE06. Another hybrid can give another gap, which the error bars don't cover.

Local fields differ between the axes, so they can change the birefringence by far more than its error bar here. A self-consistent response to a field includes them, and this spectrum doesn't.

Gaussians at a few k-points give the absorption just above the edge as separate bumps, and what they spill under the least direct gap is cut from ε₂ but kept in ε₁. So the onset and any thin film's efficiency are rough.

Transitions within an open shell (d–d or f–f), which are weak but can set a crystal's colour, aren't described by independent electrons. Nor are the multiplets and the pull of a hole left in such a shell, so an edge that starts on one is rough.



Further known sources of error: the limited number of empty bands.

## Carrier masses of EuAs3W3O18 (S2)

The bands are VASP's, in r²SCAN, with a Hubbard U where the polymorph has one.

The values are those of state S2, which stands for the polymorph.

### The bands

The cell, in Å, is the one relaxed in r²SCAN+rVV10, with 50 atoms. Tensors below are in its Cartesian frame, directions in square brackets are the nearest short multiples of its vectors, within 8°, and k-points are fractions of its reciprocal vectors.

```
   -6.4379     0.0000    -0.0089
   -3.2189     6.6778    -0.0044
    0.0153     0.0000   -15.2845
```

The density was found in r²SCAN+U without spin–orbit coupling, in VASP, with plane waves to 500 eV on a 5×5×2 mesh. rVV10, which serves the forces, is left out. The last run stopped on the change in energy, with the density's residual still at 0.069. U − J is 7.5 eV on Eu f, as fixed by matching HSE06's gap in this compound. The moments were started opposed, as in the lowest of the calculated orders, and the cell ended with 0.0 μB. That state is kept at every temperature.

VASP printed these iterations, with the energy, its change and the residuals:

```
       N       E                     dE             d eps       ncg     rms          rms(c)
DAV:   1     0.119811391330E+05    0.11981E+05   -0.12850E+05 33264   0.535E+03
DAV:   2     0.305687173740E+04   -0.89243E+04   -0.80991E+04 19376   0.144E+03
DAV:   3    -0.425403037630E+03   -0.34823E+04   -0.31881E+04 25416   0.537E+02
DAV:   4    -0.966890258732E+03   -0.54149E+03   -0.52833E+03 25368   0.225E+02
DAV:   5    -0.998593418648E+03   -0.31703E+02   -0.31172E+02 27664   0.615E+01
DAV:   6    -0.100006222405E+04   -0.14688E+01   -0.14558E+01 30424   0.125E+01    0.140E+02
DAV:   7    -0.810949929897E+03    0.18911E+03   -0.71325E+01 33064   0.420E+01    0.124E+02
DAV:   8    -0.797581200436E+03    0.13369E+02   -0.98587E+01 32616   0.597E+01    0.106E+02
DAV:   9    -0.800251799975E+03   -0.26706E+01   -0.10687E+01 28496   0.135E+01    0.619E+01
DAV:  10    -0.801111814881E+03   -0.86001E+00   -0.55286E+00 31992   0.104E+01    0.326E+01
DAV:  11    -0.801586619037E+03   -0.47480E+00   -0.10461E+00 29552   0.422E+00    0.142E+01
DAV:  12    -0.801332579782E+03    0.25404E+00   -0.88345E-01 34624   0.449E+00    0.708E+00
DAV:  13    -0.801377375472E+03   -0.44796E-01   -0.12332E-01 32064   0.119E+00    0.515E+00
DAV:  14    -0.801365112400E+03    0.12263E-01   -0.70973E-02 36440   0.133E+00    0.229E+00
DAV:  15    -0.801370000540E+03   -0.48881E-02   -0.20452E-02 35048   0.595E-01    0.108E+00
DAV:  16    -0.801372061036E+03   -0.20605E-02   -0.10186E-02 35904   0.503E-01    0.580E-01
DAV:  17    -0.801376168094E+03   -0.41071E-02   -0.38881E-03 33864   0.408E-01    0.304E-01
DAV:  18    -0.801377838092E+03   -0.16700E-02   -0.20369E-03 32424   0.205E-01    0.283E-01
DAV:  19    -0.801377845397E+03   -0.73045E-05   -0.58977E-04 19816   0.101E-01    0.309E-01
DAV:  20    -0.801378167709E+03   -0.32231E-03   -0.81053E-05 13208   0.585E-02    0.327E-01
DAV:  21    -0.801380774916E+03   -0.26072E-02   -0.33100E-04 17176   0.245E-01    0.423E-01
DAV:  22    -0.801384576362E+03   -0.38014E-02   -0.97910E-04 21416   0.391E-01    0.554E-01
DAV:  23    -0.801388991042E+03   -0.44147E-02   -0.18940E-03 25000   0.546E-01    0.760E-01
DAV:  24    -0.801392081809E+03   -0.30908E-02   -0.22118E-03 24440   0.456E-01    0.103E+00
DAV:  25    -0.801394309385E+03   -0.22276E-02   -0.15077E-03 23312   0.394E-01    0.134E+00
DAV:  26    -0.801395711590E+03   -0.14022E-02   -0.10848E-03 23008   0.312E-01    0.164E+00
DAV:  27    -0.801397113828E+03   -0.14022E-02   -0.10166E-03 19856   0.437E-01    0.211E+00
DAV:  28    -0.801397988946E+03   -0.87512E-03   -0.18720E-03 24960   0.396E-01    0.234E+00
DAV:  29    -0.801398303576E+03   -0.31463E-03   -0.71479E-04 18816   0.972E-02    0.236E+00
DAV:  30    -0.801398282952E+03    0.20624E-04   -0.32062E-05 12560   0.288E-02    0.235E+00
DAV:  31    -0.801398319666E+03   -0.36714E-04   -0.17525E-05 11272   0.360E-02    0.236E+00
DAV:  32    -0.801398308387E+03    0.11279E-04   -0.13712E-05 10816   0.246E-02    0.235E+00
DAV:  33    -0.801398319292E+03   -0.10905E-04   -0.12643E-05 10632   0.262E-02    0.231E+00
DAV:  34    -0.801398305232E+03    0.14059E-04   -0.25396E-05 10624   0.325E-02    0.214E+00
DAV:  35    -0.801398220169E+03    0.85064E-04   -0.15126E-04 12568   0.654E-02    0.166E+00
DAV:  36    -0.801398199246E+03    0.20923E-04   -0.90450E-05 11040   0.450E-02    0.157E+00
DAV:  37    -0.801398231273E+03   -0.32027E-04   -0.46430E-05 10712   0.468E-02    0.149E+00
DAV:  38    -0.801398315125E+03   -0.83852E-04   -0.48943E-05 11800   0.626E-02    0.129E+00
DAV:  39    -0.801398393477E+03   -0.78352E-04   -0.17217E-04 15896   0.907E-02    0.927E-01
DAV:  40    -0.801398493116E+03   -0.99639E-04   -0.95109E-05 11672   0.581E-02    0.892E-01
DAV:  41    -0.801398555293E+03   -0.62177E-04   -0.51336E-05 10888   0.574E-02    0.796E-01
DAV:  42    -0.801398657051E+03   -0.10176E-03   -0.61509E-05 12280   0.640E-02    0.699E-01
DAV:  43    -0.801398709877E+03   -0.52827E-04   -0.10337E-04 12464   0.411E-02    0.692E-01
DAV:  44    -0.801398739029E+03   -0.29151E-04   -0.37001E-05 11328   0.246E-02    0.686E-01
DAV:  45    -0.801398744613E+03   -0.55842E-05   -0.11898E-05 10408   0.181E-02
   1 F= -.80139874E+03 E0= -.80139874E+03  d E =-.832167E-15  mag=    -0.0000
```

Transport needs the bands' slopes within a few kT of each edge, which a uniform mesh smooths over where a valley is narrow. So the levels were found on an 8×8×4 mesh. No band bends sharply enough near an edge to need a finer spacing there. The mesh has 78 distinct k-points. 60 valence and 22 conduction levels come within 1.2 eV of the edges, and BoltzTraP2 fitted each by a Fourier series that reaches 113 Å in real space. The density, the levels and the fit took 10519 s on 16 CPUs (AMD EPYC).

These are the levels in eV that VASP returned at those k-points, beginning with the nearest to either edge. V1 is the highest valence level and C1 the lowest conduction level.

| k | V3 | V2 | V1 | C1 | C2 | C3 |
| --- | --- | --- | --- | --- | --- | --- |
| (0.5, 0, 0.5) | 1.7218 | 1.7807 | 1.7839 | 5.2126 | 5.2379 | 5.2863 |
| (0, 0, 0) | 1.7281 | 1.8279 | 1.8306 | 5.2868 | 5.3685 | 5.5173 |
| (0.5, 0, 0.25) | 1.7246 | 1.7824 | 1.7855 | 5.2131 | 5.2371 | 5.2864 |
| (0.5, 0, 0) | 1.7311 | 1.7830 | 1.7864 | 5.2135 | 5.2362 | 5.2865 |
| (0.125, 0, 0) | 1.7459 | 1.8218 | 1.8240 | 5.2837 | 5.3677 | 5.4658 |
| (0.25, 0.125, 0) | 1.7541 | 1.8221 | 1.8239 | 5.2758 | 5.3489 | 5.3689 |
| (0, 0, 0.25) | 1.7360 | 1.8192 | 1.8235 | 5.2868 | 5.3691 | 5.5193 |
| (0.5, 0.125, −0.25) | 1.7382 | 1.7989 | 1.8013 | 5.2217 | 5.2453 | 5.2820 |
| (0.5, 0.125, 0) | 1.7375 | 1.7986 | 1.8009 | 5.2231 | 5.2453 | 5.2833 |
| (0.5, 0.125, 0.5) | 1.7483 | 1.7919 | 1.7965 | 5.2233 | 5.2484 | 5.2818 |
| (0.5, 0.125, 0.25) | 1.7476 | 1.7917 | 1.7962 | 5.2248 | 5.2483 | 5.2832 |
| (0.125, 0, −0.25) | 1.7537 | 1.8135 | 1.8173 | 5.2837 | 5.3671 | 5.4671 |
| (0.25, 0.125, 0.25) | 1.7585 | 1.8139 | 1.8173 | 5.2760 | 5.3603 | 5.3687 |
| (0.25, 0.125, −0.25) | 1.7607 | 1.8137 | 1.8173 | 5.2759 | 5.3429 | 5.3684 |
| (0.125, 0, 0.25) | 1.7437 | 1.8134 | 1.8172 | 5.2837 | 5.3692 | 5.4672 |
| (0.375, 0.125, 0) | 1.7375 | 1.8146 | 1.8160 | 5.2586 | 5.2872 | 5.2945 |
| (0, 0.125, 0) | 1.7358 | 1.8123 | 1.8143 | 5.2862 | 5.3722 | 5.5314 |
| (0, 0, 0.5) | 1.7555 | 1.8061 | 1.8142 | 5.2868 | 5.3697 | 5.5215 |
| (0.375, 0.125, −0.25) | 1.7541 | 1.8104 | 1.8133 | 5.2582 | 5.2843 | 5.2918 |
| (0.5, 0.25, 0) | 1.7452 | 1.8109 | 1.8121 | 5.2360 | 5.2582 | 5.2765 |
| (0.375, 0.125, 0.25) | 1.7530 | 1.8067 | 1.8102 | 5.2594 | 5.2942 | 5.2948 |
| (0.5, 0.25, −0.25) | 1.7559 | 1.8078 | 1.8102 | 5.2343 | 5.2584 | 5.2742 |
| (0.25, 0, 0) | 1.7509 | 1.8086 | 1.8098 | 5.2744 | 5.3472 | 5.3660 |
| (0.25, 0.125, 0.5) | 1.7694 | 1.8018 | 1.8093 | 5.2760 | 5.3495 | 5.3682 |
| (0.125, 0, 0.5) | 1.7597 | 1.8009 | 1.8084 | 5.2837 | 5.3687 | 5.4685 |
| (0, 0.125, 0.25) | 1.7351 | 1.8047 | 1.8083 | 5.2863 | 5.3726 | 5.5332 |
| (0.5, 0.25, 0.25) | 1.7542 | 1.8043 | 1.8081 | 5.2404 | 5.2644 | 5.2747 |
| (0.375, 0.125, 0.5) | 1.7605 | 1.8018 | 1.8078 | 5.2590 | 5.2906 | 5.2917 |
| (0.375, 0.5, 0.25) | 1.7198 | 1.7884 | 1.7914 | 5.2366 | 5.2689 | 5.3010 |
| (0.25, 0, −0.25) | 1.7531 | 1.8042 | 1.8066 | 5.2743 | 5.3420 | 5.3657 |
| (0.5, 0.25, 0.5) | 1.7619 | 1.8010 | 1.8065 | 5.2387 | 5.2648 | 5.2723 |
| (0.375, 0.5, 0) | 1.7282 | 1.7844 | 1.7878 | 5.2371 | 5.2673 | 5.3014 |
| (0.375, 0.5, 0.5) | 1.7294 | 1.7833 | 1.7867 | 5.2371 | 5.2688 | 5.3018 |
| (0.375, 0.5, −0.25) | 1.7352 | 1.7787 | 1.7824 | 5.2376 | 5.2673 | 5.3022 |
| (0.25, 0, 0.25) | 1.7551 | 1.8007 | 1.8037 | 5.2744 | 5.3555 | 5.3666 |
| (0.375, −0.375, 0.25) | 1.7381 | 1.7990 | 1.8010 | 5.2416 | 5.2757 | 5.3014 |
| (0.375, 0, 0.5) | 1.7363 | 1.7879 | 1.7918 | 5.2417 | 5.2727 | 5.2981 |
| (0.375, 0, −0.25) | 1.7372 | 1.7914 | 1.7934 | 5.2417 | 5.2696 | 5.2978 |
| (0.375, −0.375, 0) | 1.7319 | 1.7987 | 1.8008 | 5.2419 | 5.2744 | 5.3034 |
| (0.375, 0, 0) | 1.7339 | 1.7928 | 1.7946 | 5.2425 | 5.2710 | 5.2981 |
| (0.375, 0, 0.25) | 1.7386 | 1.7892 | 1.7927 | 5.2425 | 5.2744 | 5.2984 |
| (0, 0.125, 0.5) | 1.7423 | 1.7940 | 1.8007 | 5.2863 | 5.3730 | 5.5351 |
| (0.25, 0, 0.5) | 1.7576 | 1.7948 | 1.7999 | 5.2744 | 5.3475 | 5.3663 |
| (0.375, −0.375, 0.5) | 1.7519 | 1.7902 | 1.7947 | 5.2443 | 5.2778 | 5.3025 |
| (0.375, −0.375, −0.25) | 1.7448 | 1.7909 | 1.7952 | 5.2446 | 5.2765 | 5.3049 |
| (0.25, −0.375, 0.25) | 1.7257 | 1.7956 | 1.7974 | 5.2744 | 5.3548 | 5.3605 |
| (0.25, −0.375, 0) | 1.7080 | 1.7919 | 1.7940 | 5.2744 | 5.3566 | 5.3602 |
| (0.125, 0.25, 0) | 1.7515 | 1.7926 | 1.7936 | 5.2830 | 5.3746 | 5.4775 |
| (0.125, 0.25, −0.25) | 1.7526 | 1.7893 | 1.7918 | 5.2831 | 5.3739 | 5.4778 |
| (0.25, 0.5, 0.25) | 1.7188 | 1.7890 | 1.7916 | 5.2729 | 5.3533 | 5.3627 |
| (0.125, 0.5, 0.25) | 1.7225 | 1.7871 | 1.7888 | 5.2842 | 5.3925 | 5.4770 |
| (0.125, 0.25, 0.25) | 1.7479 | 1.7861 | 1.7887 | 5.2830 | 5.3753 | 5.4795 |
| (0.25, −0.375, 0.5) | 1.7537 | 1.7829 | 1.7869 | 5.2747 | 5.3505 | 5.3633 |
| (0.25, 0.5, 0) | 1.7119 | 1.7834 | 1.7864 | 5.2730 | 5.3533 | 5.3622 |
| (0.125, 0.25, 0.5) | 1.7506 | 1.7813 | 1.7862 | 5.2831 | 5.3747 | 5.4798 |
| (0.25, 0.375, 0.25) | 1.7323 | 1.7831 | 1.7860 | 5.2721 | 5.3517 | 5.3646 |
| (0.25, 0.375, 0.5) | 1.7416 | 1.7819 | 1.7853 | 5.2721 | 5.3458 | 5.3650 |
| (0.25, 0.5, 0.5) | 1.7434 | 1.7812 | 1.7850 | 5.2730 | 5.3482 | 5.3643 |
| (0.25, −0.375, −0.25) | 1.7405 | 1.7801 | 1.7843 | 5.2746 | 5.3517 | 5.3630 |
| (0.25, 0.375, 0) | 1.7434 | 1.7804 | 1.7822 | 5.2722 | 5.3479 | 5.3636 |
| (0.125, 0.5, 0) | 1.6961 | 1.7798 | 1.7818 | 5.2842 | 5.3936 | 5.4762 |
| (0, 0.5, 0.25) | 1.7354 | 1.7800 | 1.7810 | 5.2862 | 5.3962 | 5.5536 |
| (0, 0.5, 0.5) | 1.7588 | 1.7805 | 1.7809 | 5.2862 | 5.3961 | 5.5558 |
| (0.125, 0.5, 0.5) | 1.7552 | 1.7790 | 1.7809 | 5.2842 | 5.3919 | 5.4774 |
| (0.25, 0.375, −0.25) | 1.7526 | 1.7781 | 1.7801 | 5.2722 | 5.3430 | 5.3640 |
| (0, 0.5, 0) | 1.6992 | 1.7784 | 1.7799 | 5.2862 | 5.3962 | 5.5515 |
| (0.25, 0.5, −0.25) | 1.7400 | 1.7739 | 1.7785 | 5.2731 | 5.3481 | 5.3638 |
| (0.125, 0.375, 0.25) | 1.7289 | 1.7748 | 1.7774 | 5.2831 | 5.3851 | 5.4850 |
| (0, 0.25, 0.5) | 1.7412 | 1.7718 | 1.7754 | 5.2857 | 5.3819 | 5.5581 |
| (0.125, 0.375, 0.5) | 1.7470 | 1.7721 | 1.7754 | 5.2832 | 5.3843 | 5.4846 |
| (0, 0.375, 0.5) | 1.7528 | 1.7744 | 1.7752 | 5.2859 | 5.3919 | 5.5613 |
| (0, 0.25, 0.25) | 1.7449 | 1.7720 | 1.7742 | 5.2856 | 5.3818 | 5.5566 |
| (0, 0.375, 0.25) | 1.7361 | 1.7721 | 1.7739 | 5.2858 | 5.3919 | 5.5596 |
| (0.125, 0.5, −0.25) | 1.7456 | 1.7698 | 1.7724 | 5.2842 | 5.3930 | 5.4767 |
| (0, 0.375, 0) | 1.7183 | 1.7686 | 1.7710 | 5.2858 | 5.3919 | 5.5580 |
| (0, 0.25, 0) | 1.7541 | 1.7697 | 1.7702 | 5.2856 | 5.3818 | 5.5551 |
| (0.125, 0.375, 0) | 1.7358 | 1.7673 | 1.7702 | 5.2831 | 5.3854 | 5.4833 |
| (0.125, 0.375, −0.25) | 1.7517 | 1.7631 | 1.7667 | 5.2832 | 5.3846 | 5.4830 |

BoltzTraP2 returned 1.8306 eV for the valence band's top and 5.2127 eV for the conduction band's bottom. Their difference is a gap of 3.382 eV, against 0.622 eV in the run that relaxed the cell, which had rVV10 and other settings, and no Hubbard term. The gap is left as it is, with no hybrid's correction.

A series can swing between its points, so 40 further k-points beside the edges were calculated and kept out of the fit:

| k | V1 calculated | V1 fitted | C1 calculated | C1 fitted |
| --- | --- | --- | --- | --- |
| (0.004, −0.005, −0.011) | 1.8306 | 1.8305 | 5.2868 | 5.2868 |
| (−0.02, −0.026, 0.028) | 1.8301 | 1.8302 | 5.2867 | 5.2867 |
| (−0.012, 0.012, −0.071) | 1.8296 | 1.8298 | 5.2867 | 5.2868 |
| (−0.051, −0.007, 0.057) | 1.8292 | 1.8294 | 5.2862 | 5.2863 |
| (0.004, −0.005, 0.239) | 1.8240 | 1.8240 | 5.2868 | 5.2868 |
| (−0.02, −0.026, 0.278) | 1.8216 | 1.8216 | 5.2867 | 5.2867 |
| (−0.012, 0.012, 0.179) | 1.8263 | 1.8265 | 5.2867 | 5.2868 |
| (−0.051, −0.007, 0.307) | 1.8196 | 1.8195 | 5.2863 | 5.2863 |
| (0.129, −0.005, −0.011) | 1.8229 | 1.8229 | 5.2835 | 5.2835 |
| (0.105, −0.026, 0.028) | 1.8221 | 1.8222 | 5.2844 | 5.2845 |
| (0.113, 0.012, −0.071) | 1.8257 | 1.8257 | 5.2843 | 5.2843 |
| (0.074, −0.007, 0.057) | 1.8271 | 1.8275 | 5.2856 | 5.2857 |
| (0.129, −0.005, 0.239) | 1.8167 | 1.8165 | 5.2835 | 5.2835 |
| (0.105, −0.026, 0.278) | 1.8141 | 1.8139 | 5.2845 | 5.2845 |
| (0.113, 0.012, 0.179) | 1.8227 | 1.8229 | 5.2843 | 5.2843 |
| (0.074, −0.007, 0.307) | 1.8179 | 1.8179 | 5.2857 | 5.2857 |
| (0.254, 0.12, −0.011) | 1.8236 | 1.8237 | 5.2755 | 5.2756 |
| (0.23, 0.099, 0.028) | 1.8241 | 1.8242 | 5.2773 | 5.2771 |
| (0.238, 0.137, −0.071) | 1.8233 | 1.8234 | 5.2767 | 5.2766 |
| (0.199, 0.118, 0.057) | 1.8249 | 1.8248 | 5.2796 | 5.2792 |
| (−0.496, −0.005, −0.011) | 1.7865 | 1.7865 | 5.2136 | 5.2136 |
| (0.48, −0.026, 0.028) | 1.7869 | 1.7868 | 5.2142 | 5.2142 |
| (0.488, 0.012, −0.071) | 1.7871 | 1.7871 | 5.2140 | 5.2140 |
| (0.449, −0.007, 0.057) | 1.7875 | 1.7877 | 5.2187 | 5.2191 |
| (−0.496, −0.005, 0.239) | 1.7859 | 1.7858 | 5.2131 | 5.2131 |
| (0.48, −0.026, 0.278) | 1.7868 | 1.7865 | 5.2135 | 5.2136 |
| (0.488, 0.012, 0.179) | 1.7860 | 1.7862 | 5.2140 | 5.2141 |
| (0.449, −0.007, 0.307) | 1.7866 | 1.7865 | 5.2182 | 5.2187 |
| (−0.496, −0.005, 0.489) | 1.7839 | 1.7840 | 5.2127 | 5.2127 |
| (0.48, −0.026, −0.472) | 1.7839 | 1.7840 | 5.2134 | 5.2134 |
| (0.488, 0.012, 0.429) | 1.7843 | 1.7844 | 5.2133 | 5.2134 |
| (0.449, −0.007, −0.443) | 1.7849 | 1.7852 | 5.2177 | 5.2181 |
| (−0.496, 0.12, −0.011) | 1.7998 | 1.7998 | 5.2219 | 5.2218 |
| (0.48, 0.099, 0.028) | 1.7988 | 1.7987 | 5.2229 | 5.2231 |
| (0.488, 0.137, −0.071) | 1.8050 | 1.8050 | 5.2260 | 5.2263 |
| (0.449, 0.118, 0.057) | 1.8056 | 1.8056 | 5.2340 | 5.2347 |
| (−0.496, 0.12, −0.261) | 1.8000 | 1.8000 | 5.2206 | 5.2205 |
| (0.48, 0.099, −0.222) | 1.8000 | 1.7997 | 5.2213 | 5.2216 |
| (0.488, 0.137, −0.321) | 1.8028 | 1.8029 | 5.2255 | 5.2259 |
| (0.449, 0.118, −0.193) | 1.8067 | 1.8066 | 5.2321 | 5.2330 |

Over all the bands, weighted by how near each level is to its edge, the root mean square miss is 1.1 meV. The series doesn't overshoot the calculated edges.

### Valleys and band edges

A valley is a minimum of a band's distance from the gap. Minima with a barrier of under 15 meV between them count as one valley, which is placed at a point of symmetry if it holds one, and its depth is that of its lowest point. These lie within 0.3 eV of their edge. Copies are those that symmetry makes, less any that are joined in that way, and more copies or bands hold more carriers at the same energy. Each band here holds one electron to a cell, since the two spins are counted apart.

| Carriers | k | Depth (eV) | Copies | Bands |
| --- | --- | --- | --- | --- |
| holes | (0, 0, 0) | 0.000 | 1 | 2 |
| holes | (0, 0, 0.5) | 0.061 | 1 | 1 |
| holes | (0, 0.5, 0.5) | 0.064 | 1 | 1 |
| holes | (0.264, 0.139, −0.375) | 0.090 | 2 | 2 |
| holes | (0.5, 0, 0.5) | 0.134 | 2 | 2 |
| holes | (0, 0, 0.5) | 0.148 | 1 | 2 |
| holes | (0.5, 0, 0) | 0.197 | 1 | 1 |
| holes | (0, 0, 0) | 0.234 | 1 | 2 |
| holes | (0.5, 0.5, 0.5) | 0.246 | 2 | 2 |
| holes | (0, 0, 0) | 0.272 | 1 | 2 |
| electrons | (0.5, 0.5, 0.5) | 0.000 | 2 | 1 |
| electrons | (0.5, 0, 0) | 0.024 | 2 | 1 |
| electrons | (−0.472, −0.236, 0.458) | 0.058 | 2 | 1 |
| electrons | (0.486, −0.264, −0.458) | 0.082 | 2 | 1 |
| electrons | (0.472, −0.264, −0.167) | 0.110 | 2 | 1 |
| electrons | (0.5, 0.5, 0) | 0.181 | 1 | 1 |

The highest valence band is 0.06 eV wide among the calculated points, and the lowest conduction band 0.07 eV.

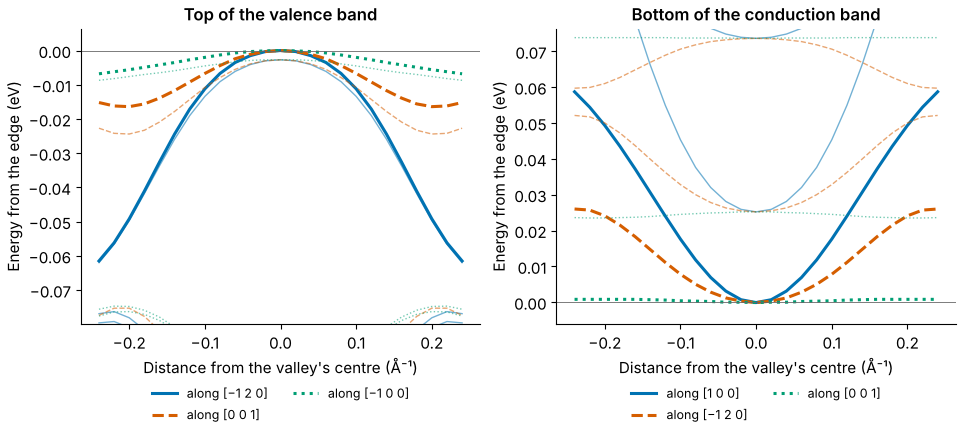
The interpolated bands of EuAs3W3O18 (S2) near each edge, in r²SCAN+U, along the three principal axes of that side's conductivity. Thick lines are the band at the edge, and thin ones any of the next three that come into view. The two panels have their own scales.

The band at the holes' edge, in eV from that edge, through k = (0, 0, 0):

| Distance (Å⁻¹) | Along [−1 2 0] | Along [0 0 1] | Along [−1 0 0] |
| --- | --- | --- | --- |
| −0.24 | −0.0615 | −0.0152 | −0.0068 |
| −0.22 | −0.0562 | −0.0162 | −0.0062 |
| −0.20 | −0.0492 | −0.0164 | −0.0056 |
| −0.18 | −0.0411 | −0.0156 | −0.0049 |
| −0.16 | −0.0326 | −0.0139 | −0.0042 |
| −0.14 | −0.0244 | −0.0117 | −0.0035 |
| −0.12 | −0.0171 | −0.0092 | −0.0027 |
| −0.10 | −0.0112 | −0.0067 | −0.0020 |
| −0.08 | −0.0067 | −0.0044 | −0.0013 |
| −0.06 | −0.0035 | −0.0024 | −0.0007 |
| −0.04 | −0.0015 | −0.0011 | −0.0003 |
| −0.02 | −0.0003 | −0.0003 | −0.0001 |
| 0.00 | 0.0000 | 0.0000 | 0.0000 |
| 0.02 | −0.0003 | −0.0003 | −0.0001 |
| 0.04 | −0.0015 | −0.0011 | −0.0003 |
| 0.06 | −0.0035 | −0.0024 | −0.0007 |
| 0.08 | −0.0067 | −0.0044 | −0.0013 |
| 0.10 | −0.0112 | −0.0067 | −0.0020 |
| 0.12 | −0.0171 | −0.0092 | −0.0027 |
| 0.14 | −0.0244 | −0.0117 | −0.0035 |
| 0.16 | −0.0326 | −0.0139 | −0.0042 |
| 0.18 | −0.0411 | −0.0156 | −0.0049 |
| 0.20 | −0.0492 | −0.0164 | −0.0056 |
| 0.22 | −0.0562 | −0.0162 | −0.0062 |
| 0.24 | −0.0615 | −0.0152 | −0.0068 |

Its rise is its mean move away from the gap at ±0.04 Å⁻¹, and a parabola has m/mₑ = 3.81 eV Å² × k² over that rise. These masses are the fitted series' at this one point, and the next section's average over all the warm carriers. A rise that is smaller than the fit's miss of 1.1 meV gives only a rough one.

| Along | Rise (meV) | Mass (mₑ) |
| --- | --- | --- |
| [−1 2 0] | 1.50 | 4.1 |
| [0 0 1] | 1.10 | 5.5 |
| [−1 0 0] | 0.30 | 20 |

The band at the electrons' edge, in eV from that edge, through k = (0.5, 0.5, 0.5):

| Distance (Å⁻¹) | Along [1 0 0] | Along [−1 2 0] | Along [0 0 1] |
| --- | --- | --- | --- |
| −0.24 | 0.0587 | 0.0260 | 0.0008 |
| −0.22 | 0.0544 | 0.0257 | 0.0008 |
| −0.20 | 0.0493 | 0.0241 | 0.0008 |
| −0.18 | 0.0435 | 0.0215 | 0.0008 |
| −0.16 | 0.0372 | 0.0183 | 0.0008 |
| −0.14 | 0.0306 | 0.0147 | 0.0007 |
| −0.12 | 0.0240 | 0.0111 | 0.0006 |
| −0.10 | 0.0176 | 0.0078 | 0.0004 |
| −0.08 | 0.0118 | 0.0050 | 0.0003 |
| −0.06 | 0.0069 | 0.0028 | 0.0002 |
| −0.04 | 0.0031 | 0.0012 | 0.0000 |
| −0.02 | 0.0007 | 0.0003 | 0.0000 |
| 0.00 | −0.0001 | −0.0001 | −0.0001 |
| 0.02 | 0.0007 | 0.0003 | 0.0000 |
| 0.04 | 0.0031 | 0.0012 | 0.0000 |
| 0.06 | 0.0069 | 0.0028 | 0.0002 |
| 0.08 | 0.0118 | 0.0050 | 0.0003 |
| 0.10 | 0.0176 | 0.0078 | 0.0004 |
| 0.12 | 0.0240 | 0.0111 | 0.0006 |
| 0.14 | 0.0306 | 0.0147 | 0.0007 |
| 0.16 | 0.0372 | 0.0183 | 0.0008 |
| 0.18 | 0.0435 | 0.0215 | 0.0008 |
| 0.20 | 0.0493 | 0.0241 | 0.0008 |
| 0.22 | 0.0544 | 0.0257 | 0.0008 |
| 0.24 | 0.0587 | 0.0260 | 0.0008 |

Its rises and masses are found in the same way.

| Along | Rise (meV) | Mass (mₑ) |
| --- | --- | --- |
| [1 0 0] | 3.20 | 1.9 |
| [−1 2 0] | 1.30 | 4.7 |
| [0 0 1] | 0.10 | flat |

### Effective masses

The mass that counts for conduction averages over every valley and band that the carriers occupy. With one time τ between collisions, σ = ne²τ/m, so the calculated σ/τ and n give the tensor 1/m without any knowledge of τ.

For holes at 300 K, BoltzTraP2 returned these densities and conductivities, with σ/τ in 10¹⁶ S/(m s):

| Fermi level into the band (eV) | Holes per cm³ | xx | xy | xz | yy | yz | zz |
| --- | --- | --- | --- | --- | --- | --- | --- |
| −0.290 | 1.26×10¹⁶ | 0.0005 | 0.0000 | 0.0001 | 0.0032 | 0.0000 | 0.0011 |
| −0.270 | 2.73×10¹⁶ | 0.0010 | 0.0000 | 0.0001 | 0.0069 | 0.0000 | 0.0024 |
| −0.250 | 5.91×10¹⁶ | 0.0022 | 0.0000 | 0.0003 | 0.0150 | 0.0000 | 0.0051 |
| −0.230 | 1.28×10¹⁷ | 0.0047 | 0.0000 | 0.0006 | 0.0325 | 0.0000 | 0.0110 |
| −0.210 | 2.78×10¹⁷ | 0.0103 | 0.0000 | 0.0012 | 0.0705 | 0.0000 | 0.0239 |
| −0.190 | 6.02×10¹⁷ | 0.0222 | 0.0000 | 0.0026 | 0.1529 | 0.0000 | 0.0519 |
| −0.170 | 1.30×10¹⁸ | 0.0482 | 0.0000 | 0.0056 | 0.3312 | 0.0000 | 0.1124 |
| −0.150 | 2.83×10¹⁸ | 0.1043 | 0.0000 | 0.0121 | 0.7172 | 0.0000 | 0.2434 |
| −0.130 | 6.12×10¹⁸ | 0.2259 | 0.0000 | 0.0262 | 1.5512 | 0.0000 | 0.5266 |
| −0.110 | 1.32×10¹⁹ | 0.4882 | 0.0000 | 0.0565 | 3.3468 | 0.0000 | 1.1364 |
| −0.090 | 2.85×10¹⁹ | 1.0521 | 0.0000 | 0.1212 | 7.1821 | 0.0000 | 2.4401 |
| −0.070 | 6.11×10¹⁹ | 2.2521 | −0.0001 | 0.2566 | 15.2379 | −0.0001 | 5.1836 |

Between those rows, the 1.0×10¹⁷ holes per cm³ of a net doping of 10¹⁷ have this σ/τ, in the same unit:

```
    0.003693     0.000000     0.000430
    0.000000     0.025403     0.000000
    0.000430     0.000000     0.008622
```

Dividing by ne²/mₑ = 0.2818, also in that unit, gives 1/m in 1/mₑ:

```
    0.01310     0.00000     0.00152
    0.00000     0.09015     0.00000
    0.00152     0.00000     0.03060
```

Its principal masses are 11 along [−1 2 0], over 30 along [0 0 −1] and over 30 along [−1 0 0]. The conductivity mass of grains side by side is their harmonic mean, 22.4 mₑ. The Fermi level lies 0.236 eV from the edge, inside the gap, where one parabolic band of free electrons would hold 2.68×10¹⁵ per cm³. The density-of-states mass is therefore (1.00×10¹⁷/2.68×10¹⁵)^(2/3) = 11.2 mₑ.

With four different tenths of the k-points left out of the fit, though never the two at the edges, the conductivity mass is 22.64, 22.61, 22.73 and 22.66. Its largest change, 0.32 mₑ, is taken as the error from the sampling.

For electrons at 300 K, BoltzTraP2 returned these densities and conductivities, with σ/τ in 10¹⁶ S/(m s):

| Fermi level into the band (eV) | Electrons per cm³ | xx | xy | xz | yy | yz | zz |
| --- | --- | --- | --- | --- | --- | --- | --- |
| −0.270 | 1.28×10¹⁶ | 0.0097 | 0.0000 | 0.0000 | 0.0014 | 0.0000 | 0.0001 |
| −0.250 | 2.78×10¹⁶ | 0.0209 | 0.0000 | 0.0000 | 0.0030 | 0.0000 | 0.0001 |
| −0.230 | 6.02×10¹⁶ | 0.0453 | 0.0000 | 0.0000 | 0.0066 | 0.0000 | 0.0003 |
| −0.210 | 1.30×10¹⁷ | 0.0983 | 0.0000 | 0.0000 | 0.0143 | 0.0000 | 0.0007 |
| −0.190 | 2.83×10¹⁷ | 0.2130 | 0.0000 | −0.0001 | 0.0309 | 0.0000 | 0.0014 |
| −0.170 | 6.13×10¹⁷ | 0.4616 | 0.0000 | −0.0001 | 0.0670 | 0.0000 | 0.0031 |
| −0.150 | 1.33×10¹⁸ | 0.9997 | 0.0000 | −0.0003 | 0.1451 | 0.0000 | 0.0067 |
| −0.130 | 2.87×10¹⁸ | 2.1635 | 0.0000 | −0.0007 | 0.3136 | 0.0000 | 0.0146 |
| −0.110 | 6.21×10¹⁸ | 4.6727 | 0.0001 | −0.0015 | 0.6757 | 0.0000 | 0.0315 |
| −0.090 | 1.34×10¹⁹ | 10.0508 | 0.0002 | −0.0033 | 1.4456 | 0.0000 | 0.0679 |
| −0.070 | 2.87×10¹⁹ | 21.4320 | 0.0004 | −0.0071 | 3.0481 | 0.0000 | 0.1449 |
| −0.050 | 6.06×10¹⁹ | 44.9012 | 0.0008 | −0.0156 | 6.2381 | 0.0000 | 0.3040 |

Between those rows, the 1.0×10¹⁷ electrons per cm³ of a net doping of 10¹⁷ have this σ/τ, in the same unit:

```
    0.075342     0.000002    -0.000024
    0.000002     0.010943     0.000000
   -0.000024     0.000000     0.000509
```

Dividing by ne²/mₑ = 0.2818, also in that unit, gives 1/m in 1/mₑ:

```
    0.26737     0.00001    -0.00009
    0.00001     0.03883     0.00000
   -0.00009     0.00000     0.00180
```

Its principal masses are 3.7 along [−1 0 0], 26 along [−1 2 0] and over 30 along [0 0 −1]. The conductivity mass of grains side by side is their harmonic mean, 9.74 mₑ. The Fermi level lies 0.217 eV from the edge, inside the gap, where one parabolic band of free electrons would hold 5.70×10¹⁵ per cm³. The density-of-states mass is therefore (1.00×10¹⁷/5.70×10¹⁵)^(2/3) = 6.75 mₑ.

With four different tenths of the k-points left out of the fit, though never the two at the edges, the conductivity mass is 9.773, 9.768, 9.764 and 9.779. Its largest change, 0.038 mₑ, is taken as the error from the sampling. BoltzTraP2's four fits and sums, for both carriers, took 40 s on 4 CPUs (AMD EPYC).

Hotter carriers reach further from the edge, where a band is no longer a parabola and other valleys begin:

| Carriers | T (K) | Lightest | Middle | Heaviest | Conductivity mass | Density-of-states mass |
| --- | --- | --- | --- | --- | --- | --- |
| holes | 300 | 11.1 | over 30 | over 30 | 22.4 | 11.2 |
| holes | 600 | 22.3 | over 30 | over 30 | over 30 | 10.5 |
| holes | 900 | over 30 | over 30 | over 30 | over 30 | 9.78 |
| electrons | 300 | 3.74 | 25.8 | over 30 | 9.74 | 6.75 |
| electrons | 600 | 4.63 | over 30 | over 30 | 12.8 | 6.44 |
| electrons | 900 | 5.05 | over 30 | over 30 | 14.3 | 5.92 |

### The undoped crystal

A band holds carriers as N = 2(m kT/2πħ²)^(3/2) levels at its edge would, with m the density-of-states mass above. Heat then excites nᵢ = √(N_c N_v) exp(−E_g/2kT) of each kind. The gap is 3.382 eV, as these bands have it, and is kept at its value for atoms at rest.

| T (K) | N_c (per cm³) | N_v (per cm³) | E_g/2kT | nᵢ (per cm³) | Fermi level above the valence top (eV) |
| --- | --- | --- | --- | --- | --- |
| 300 | 4.40×10²⁰ | 9.36×10²⁰ | 65.41 | 2.51×10⁻⁸ | 1.701 |
| 600 | 1.16×10²¹ | 2.42×10²¹ | 32.71 | 1.05×10⁷ | 1.710 |
| 900 | 1.88×10²¹ | 3.99×10²¹ | 21.80 | 9.28×10¹¹ | 1.720 |

### Limits

A mass's error bar is its largest change when a tenth of the k-points is left out of the fit. That covers the sampling alone, and not the functional or the model. Spin–orbit coupling is left out of S2, though heavy elements make up much of a band edge in the run that relaxed the cell, so that side's mass is uncertain. Spin–orbit coupling is left out, though it's strong in the open f shell of Eu. So the moments are of spin alone, and wherever f states carry the current these values may be off by far more than their error bars. Any open shell's filling is the one in which the run settled, and wasn't compared with others. No Boltzmann mobility is given. Moments that heat has disordered would scatter the carriers and change their bands, which this calculation leaves out. Whether the crystal can be doped is a question for its defects.

Further known sources of error: the electrons' incomplete convergence.

